# Simulated properties of CsAl3HgH12, polymorph F2

The nominal charges in CsAl3HgH12 are Cs +1, Al +3, Hg +2 and H -1. A structure search gave the polymorphs and their orderings their names. “The learned potential” is the interatomic potential of that search. Our DFT code, like VASP, is a plane-wave DFT code. These logs supplement a report on the compound, whose other calculations supply the inputs that aren't derived here.

F2-1, one ordering of polymorph F2, as relaxed in r²SCAN+rVV10 with no U, in fractional coordinates:
P1; a 5.818, b 7.858, c 10.076, α 107.1, β 106.7, γ 90.0
Cs 0.196 0.955 0.058
Cs 0.068 0.321 0.803
Al 0.327 0.456 0.318
Al 0.883 0.396 0.430
Al 0.943 0.829 0.550
Al 0.829 0.957 0.322
Al 0.387 0.892 0.438
Al 0.441 0.330 0.547
Hg 0.679 0.229 0.024
Hg 0.566 0.787 0.798
H 0.237 0.365 0.138
H 0.892 0.627 0.048
H 0.640 0.833 0.541
H 0.993 0.578 0.081
H 0.345 0.249 0.355
H 0.422 0.534 0.509
H 0.032 0.454 0.325
H 0.326 0.676 0.315
H 0.629 0.454 0.325
H 0.444 0.110 0.553
H 0.236 0.832 0.541
H 0.531 0.405 0.727
H 0.740 0.891 0.143
H 0.426 0.579 0.080
H 0.138 0.336 0.538
H 0.735 0.336 0.538
H 0.847 0.753 0.358
H 0.924 0.037 0.513
H 0.534 0.953 0.331
H 0.828 0.178 0.319
H 0.133 0.953 0.330
H 0.945 0.610 0.554
H 0.487 0.625 0.043
H 0.032 0.918 0.729
Cs has 11 H at 2.85–3.31 Å; Al has 6 H at 1.65–1.77 Å; H–H contacts of 0.75 Å.
By those neighbours, the Cs polyhedra share corners, edges and faces with one another and form sheets; the Al polyhedra share corners and edges with one another and form sheets; no two Hg share an anion. All the bonds between cations and anions together form isolated groups and a three-dimensional network.

A calculation below may use another cell or other axes, or relax the structure again.

## Charges and bonding of CsAl3HgH12 in polymorph F2

Values are for ordering F2-1 (P1) alone. It stands for 97% of this polymorph's weight at 300 K, which includes any orderings that have no DFT of their own.

Bader's analysis divides space at the surfaces across which the electron density has no gradient, so that each nucleus has a basin. The basins were found in the density of all electrons, rebuilt from the projector-augmented waves, with the weights of Yu and Trinkle in critic2. The smooth valence density was then added up in them, since a grid can't resolve the cusps at the nuclei.

The cell has 34 atoms, and these vectors in Å, which fix the axes x, y and z and all fractional coordinates: a₁ = (5.8182, -0.0009, 0.0049); a₂ = (0.0010, 7.8585, 0.0110); a₃ = (2.8953, 2.9416, 9.1920). The density is that of r²SCAN+rVV10 in VASP at 600 eV, on a 3×3×2 mesh of k-points, and is tabulated on a grid of 100×144×180 points.

```
       N       E                     dE             d eps       ncg     rms          rms(c)
DAV:   1    -0.275816260915E+03   -0.27582E+03   -0.34120E+00  1928   0.982E+00    0.391E+00
DAV:   2    -0.275801426401E+03    0.14835E-01   -0.25960E-01  2648   0.284E+00    0.319E+00
DAV:   3    -0.275793695383E+03    0.77310E-02   -0.97376E-02  2528   0.203E+00    0.565E-01
DAV:   4    -0.275792876539E+03    0.81884E-03   -0.28103E-02  2400   0.116E+00    0.618E-01
DAV:   5    -0.275793209196E+03   -0.33266E-03   -0.22409E-03  2536   0.242E-01    0.191E-01
DAV:   6    -0.275793223041E+03   -0.13846E-04   -0.73350E-04  2720   0.208E-01    0.181E-01
DAV:   7    -0.275793350960E+03   -0.12792E-03   -0.88223E-05  1976   0.505E-02    0.271E-02
DAV:   8    -0.275793334516E+03    0.16444E-04   -0.27040E-05  1880   0.371E-02    0.214E-02
DAV:   9    -0.275793336740E+03   -0.22247E-05   -0.11779E-05  1280   0.178E-02
   1 F= -.27579334E+03 E0= -.27579334E+03  d E =-.132016E-95
```

This is critic2's table, with the atoms in order of atomic number. Volumes are in bohr³, each of 0.14818 Å³. The last column has the valence electrons in each basin, and the columns cp, ncp and mult, which label the sites, aren't used. Nor are Pop and Lap, the sums of the whole density and its Laplacian, which the cusps spoil.

```
* Integrated atomic properties
# Integrable properties 1 to 4
# Id   cp   ncp   Name  Z   mult     Volume            Pop             Lap          electrons
  1    1    1      H    1   --   8.04026532E+01  1.72904587E+00 -4.71323453E-02  1.72207109E+00
  2    2    2      H    1   --   5.32238272E+01  1.01869592E+00  1.58818234E-01  1.01870120E+00
  3    3    3      H    1   --   6.49080019E+01  1.78449907E+00  1.36921773E+00  1.77405044E+00
  4    4    4      H    1   --   4.87644746E+01  1.00627672E+00  2.01943908E-02  1.00624215E+00
  5    5    5      H    1   --   6.54980401E+01  1.79034189E+00  2.90187769E-01  1.78039583E+00
  6    6    6      H    1   --   6.24494020E+01  1.78566354E+00  2.74367951E-01  1.77515959E+00
  7    7    7      H    1   --   6.73098456E+01  1.78702008E+00 -2.36397815E-01  1.77658983E+00
  8    8    8      H    1   --   7.14697098E+01  1.79006647E+00 -3.89887233E-01  1.78042724E+00
  9    9    9      H    1   --   6.68773718E+01  1.78383360E+00  3.13372214E-01  1.77337811E+00
  10   10   10     H    1   --   7.97008748E+01  1.79680561E+00 -1.96615174E-01  1.78714143E+00
  11   11   11     H    1   --   6.51880141E+01  1.78737952E+00 -4.48013635E-01  1.77695457E+00
  12   12   12     H    1   --   9.15458682E+01  1.72948868E+00  1.33445924E-01  1.72222737E+00
  13   13   13     H    1   --   7.82000032E+01  1.72514347E+00  9.25904555E-01  1.71766539E+00
  14   14   14     H    1   --   4.89487801E+01  1.00331794E+00  7.29906507E-02  1.00328545E+00
  15   15   15     H    1   --   6.37941429E+01  1.78976027E+00 -1.14157236E+00  1.77993370E+00
  16   16   16     H    1   --   6.41276483E+01  1.79292862E+00 -2.95567841E-01  1.78312222E+00
  17   17   17     H    1   --   6.97712451E+01  1.78556432E+00  1.15160007E+00  1.77502611E+00
  18   18   18     H    1   --   6.47570325E+01  1.79150921E+00  4.47385786E-01  1.78156306E+00
  19   19   19     H    1   --   6.38469136E+01  1.79228014E+00 -1.01832301E+00  1.78241232E+00
  20   20   20     H    1   --   6.88986980E+01  1.79765082E+00  5.19957213E-01  1.78786989E+00
  21   21   21     H    1   --   6.34557722E+01  1.78893826E+00  3.62968913E-01  1.77906501E+00
  22   22   22     H    1   --   7.94691636E+01  1.79414349E+00 -2.90088169E-01  1.78436237E+00
  23   23   23     H    1   --   5.32806407E+01  1.02199981E+00  1.98394607E-01  1.02200152E+00
  24   24   24     H    1   --   9.43640579E+01  1.73840734E+00  7.16299957E-02  1.73122663E+00
  25   25   25     Al   13  --   3.26278372E+01  1.05819714E+01  6.61251670E-03  7.03100328E-01
  26   26   26     Al   13  --   3.22866935E+01  1.06484774E+01 -1.75970920E-01  7.01819365E-01
  27   27   27     Al   13  --   3.27793421E+01  1.06147761E+01  6.88551894E-02  7.03638706E-01
  28   28   28     Al   13  --   3.27760127E+01  1.10184690E+01  5.22550522E-01  7.07058265E-01
  29   29   29     Al   13  --   3.25151392E+01  1.05791789E+01 -1.87540432E-01  7.02129697E-01
  30   30   30     Al   13  --   3.26737691E+01  1.06286599E+01  3.57728805E-01  7.07456821E-01
  31   31   31     Cs   55  --   2.37624525E+02  5.24098254E+01 -2.54475778E-01  8.17921260E+00
  32   32   32     Cs   55  --   2.53452927E+02  5.26288912E+01  1.15510230E+00  8.16350616E+00
  33   33   33     Hg   80  --   2.53196355E+02  8.15331004E+01 -3.72204922E+00  2.00018676E+01
  34   34   34     Hg   80  --   2.63978585E+02  7.55870884E+01 -1.76514062E-02  2.00093381E+01
------------------------------------------------------------------------------------------------
  Sum                            2.83416337E+03  3.65841199E+02 -2.12058600E-11  1.00000000E+02
```

critic2 took 9.9 s, reading the grids included, with 16 threads (AMD EPYC).

The basins hold 100.000 of the cell's 100 valence electrons, and fill 419.98 of its 419.98 Å³. An atom's charge is the valence count that the calculation gives it, less the electrons N in its basin. Its radius is that of a sphere of the basin's volume.

| Site | Atoms | Fractional position | Valence | N | Charge (e) | Volume (Å³) | Radius (Å) |
| --- | --- | --- | --- | --- | --- | --- | --- |
| Cs1 | 1 | 0.804 0.045 0.058 | 9 | 8.179 | +0.821 | 35.21 | 2.03 |
| Cs2 | 1 | 0.932 0.679 0.803 | 9 | 8.164 | +0.836 | 37.56 | 2.08 |
| Al1 | 1 | 0.673 0.544 0.318 | 3 | 0.703 | +2.297 | 4.83 | 1.05 |
| Al2 | 1 | 0.117 0.604 0.430 | 3 | 0.702 | +2.298 | 4.78 | 1.05 |
| Al3 | 1 | 0.057 0.171 0.550 | 3 | 0.704 | +2.296 | 4.86 | 1.05 |
| Al4 | 1 | 0.171 0.043 0.322 | 3 | 0.707 | +2.293 | 4.86 | 1.05 |
| Al5 | 1 | 0.613 0.108 0.438 | 3 | 0.702 | +2.298 | 4.82 | 1.05 |
| Al6 | 1 | 0.559 0.670 0.547 | 3 | 0.708 | +2.292 | 4.84 | 1.05 |
| Hg1 | 1 | 0.321 0.771 0.024 | 20 | 20.002 | -0.002 | 37.52 | 2.08 |
| Hg2 | 1 | 0.434 0.213 0.798 | 20 | 20.009 | -0.009 | 39.12 | 2.11 |
| H1 | 1 | 0.763 0.635 0.138 | 1 | 1.722 | -0.722 | 11.91 | 1.42 |
| H2 | 1 | 0.108 0.373 0.048 | 1 | 1.019 | -0.019 | 7.89 | 1.23 |
| H3 | 1 | 0.360 0.167 0.541 | 1 | 1.774 | -0.774 | 9.62 | 1.32 |
| H4 | 1 | 0.007 0.422 0.081 | 1 | 1.006 | -0.006 | 7.23 | 1.20 |
| H5 | 1 | 0.655 0.751 0.355 | 1 | 1.780 | -0.780 | 9.71 | 1.32 |
| H6 | 1 | 0.578 0.466 0.509 | 1 | 1.775 | -0.775 | 9.25 | 1.30 |
| H7 | 1 | 0.968 0.546 0.325 | 1 | 1.777 | -0.777 | 9.97 | 1.34 |
| H8 | 1 | 0.674 0.324 0.315 | 1 | 1.780 | -0.780 | 10.59 | 1.36 |
| H9 | 1 | 0.371 0.546 0.325 | 1 | 1.773 | -0.773 | 9.91 | 1.33 |
| H10 | 1 | 0.556 0.890 0.553 | 1 | 1.787 | -0.787 | 11.81 | 1.41 |
| H11 | 1 | 0.764 0.168 0.541 | 1 | 1.777 | -0.777 | 9.66 | 1.32 |
| H12 | 1 | 0.469 0.595 0.727 | 1 | 1.722 | -0.722 | 13.57 | 1.48 |
| H13 | 1 | 0.260 0.109 0.143 | 1 | 1.718 | -0.718 | 11.59 | 1.40 |
| H14 | 1 | 0.574 0.421 0.080 | 1 | 1.003 | -0.003 | 7.25 | 1.20 |
| H15 | 1 | 0.862 0.664 0.538 | 1 | 1.780 | -0.780 | 9.45 | 1.31 |
| H16 | 1 | 0.265 0.664 0.538 | 1 | 1.783 | -0.783 | 9.50 | 1.31 |
| H17 | 1 | 0.153 0.247 0.358 | 1 | 1.775 | -0.775 | 10.34 | 1.35 |
| H18 | 1 | 0.076 0.963 0.513 | 1 | 1.782 | -0.782 | 9.60 | 1.32 |
| H19 | 1 | 0.466 0.047 0.331 | 1 | 1.782 | -0.782 | 9.46 | 1.31 |
| H20 | 1 | 0.172 0.822 0.319 | 1 | 1.788 | -0.788 | 10.21 | 1.35 |
| H21 | 1 | 0.867 0.047 0.330 | 1 | 1.779 | -0.779 | 9.40 | 1.31 |
| H22 | 1 | 0.055 0.390 0.554 | 1 | 1.784 | -0.784 | 11.78 | 1.41 |
| H23 | 1 | 0.513 0.375 0.043 | 1 | 1.022 | -0.022 | 7.90 | 1.24 |
| H24 | 1 | 0.968 0.082 0.729 | 1 | 1.731 | -0.731 | 13.98 | 1.49 |

For an error bar the charges were found again in r²SCAN with lighter settings: 500 eV, a 2×2×1 mesh, a grid of 80×108×144 points and no rVV10.

```
* Integrated atomic properties
# Integrable properties 1 to 4
# Id   cp   ncp   Name  Z   mult     Volume            Pop             Lap          electrons
  1    1    1      H    1   --   8.04692468E+01  1.72652712E+00  6.94549306E-01  1.71955927E+00
  2    2    2      H    1   --   5.31654335E+01  1.01805643E+00 -2.44595629E-02  1.01803910E+00
  3    3    3      H    1   --   6.51277252E+01  1.78768464E+00 -8.03114278E+00  1.77716661E+00
  4    4    4      H    1   --   4.86305628E+01  1.00557498E+00  1.65224554E-01  1.00554648E+00
  5    5    5      H    1   --   6.51401866E+01  1.78817601E+00  1.10712755E-01  1.77815196E+00
  6    6    6      H    1   --   6.21614397E+01  1.78435782E+00  3.75341854E-01  1.77379897E+00
  7    7    7      H    1   --   6.75326953E+01  1.78725673E+00  8.13799573E-02  1.77679394E+00
  8    8    8      H    1   --   7.11296311E+01  1.78725986E+00  7.62300943E-01  1.77754623E+00
  9    9    9      H    1   --   6.71266773E+01  1.78631148E+00  6.37658552E-01  1.77580912E+00
  10   10   10     H    1   --   7.89676341E+01  1.79217540E+00  3.55463653E-01  1.78245685E+00
  11   11   11     H    1   --   6.54230825E+01  1.78794588E+00  4.28975973E-01  1.77745682E+00
  12   12   12     H    1   --   9.16214600E+01  1.73283469E+00  1.63642014E+00  1.72552354E+00
  13   13   13     H    1   --   7.83547025E+01  1.72954745E+00  5.01608536E-01  1.72202450E+00
  14   14   14     H    1   --   4.91485043E+01  1.01102347E+00  2.62450951E-01  1.01103139E+00
  15   15   15     H    1   --   6.40003060E+01  1.79061042E+00 -3.05663102E+00  1.78074994E+00
  16   16   16     H    1   --   6.44041546E+01  1.79716440E+00  3.38866747E-01  1.78726548E+00
  17   17   17     H    1   --   6.94689547E+01  1.78573209E+00  8.10780313E-02  1.77512045E+00
  18   18   18     H    1   --   6.43954720E+01  1.78948340E+00 -2.86923272E-02  1.77942387E+00
  19   19   19     H    1   --   6.40922975E+01  1.79593468E+00  1.30216905E-02  1.78597666E+00
  20   20   20     H    1   --   6.83835824E+01  1.79312230E+00  3.28470284E-01  1.78329148E+00
  21   21   21     H    1   --   6.36100722E+01  1.78885566E+00 -4.39378177E-01  1.77895845E+00
  22   22   22     H    1   --   7.88257223E+01  1.79045541E+00  1.21088141E-01  1.78060998E+00
  23   23   23     H    1   --   5.28752303E+01  1.01267213E+00 -1.68515506E+00  1.01260823E+00
  24   24   24     H    1   --   9.44429272E+01  1.73533774E+00  4.56011015E-01  1.72818001E+00
  25   25   25     Al   13  --   3.28875176E+01  1.06506191E+01 -1.66542423E+00  7.06717319E-01
  26   26   26     Al   13  --   3.22917629E+01  1.06349262E+01 -6.94286223E-03  7.01129814E-01
  27   27   27     Al   13  --   3.30505918E+01  1.04255317E+01 -4.40906359E-01  7.07501772E-01
  28   28   28     Al   13  --   3.29379077E+01  1.05155181E+01 -9.98512249E-01  7.08200687E-01
  29   29   29     Al   13  --   3.25058648E+01  1.07391521E+01 -2.54623897E-01  7.01537994E-01
  30   30   30     Al   13  --   3.28288524E+01  1.04645201E+01 -8.01380146E-01  7.08533386E-01
  31   31   31     Cs   55  --   2.37908334E+02  5.26805533E+01 -4.52755565E-01  8.17831127E+00
  32   32   32     Cs   55  --   2.53965919E+02  5.14482833E+01  2.46750354E+00  8.16236142E+00
  33   33   33     Hg   80  --   2.52951873E+02  7.40700316E+01  2.27277537E-01  2.00005326E+01
  34   34   34     Hg   80  --   2.64337041E+02  8.75667526E+01  7.84060006E+00  2.00120845E+01
------------------------------------------------------------------------------------------------
  Sum                            2.83416337E+03  3.68799988E+02 -8.27160562E-12  1.00000000E+02
```

critic2 took 3.9 s, reading the grids included, with 16 threads (AMD EPYC).

Then they were found with those settings in the hybrid HSE06.

```
       N       E                     dE             d eps       ncg     rms          rms(c)
DAV:   1    -0.126927767816E+03   -0.12693E+03   -0.26975E+00   564   0.754E+00    0.207E+01
DAV:   2    -0.126953998272E+03   -0.26230E-01   -0.17755E-01   784   0.206E+00    0.190E+01
DAV:   3    -0.126949155499E+03    0.48428E-02   -0.10485E-02   732   0.540E-01    0.153E+01
DAV:   4    -0.126946328830E+03    0.28267E-02   -0.26560E-03   580   0.247E-01    0.117E+01
DAV:   5    -0.126945126048E+03    0.12028E-02   -0.14594E-03   524   0.162E-01    0.889E+00
DAV:   6    -0.126944620819E+03    0.50523E-03   -0.63499E-04   440   0.118E-01    0.670E+00
DAV:   7    -0.126944399387E+03    0.22143E-03   -0.29885E-04   316   0.106E-01    0.505E+00
DAV:   8    -0.126944299233E+03    0.10015E-03   -0.18465E-04   316   0.105E-01    0.380E+00
DAV:   9    -0.126944253646E+03    0.45588E-04   -0.14659E-04   308   0.101E-01    0.286E+00
DAV:  10    -0.126944236021E+03    0.17625E-04   -0.11557E-04   292   0.887E-02    0.215E+00
DAV:  11    -0.126944230055E+03    0.59663E-05   -0.78729E-05   292   0.773E-02    0.162E+00
DAV:  12    -0.126944229143E+03    0.91186E-06   -0.53639E-05   280   0.631E-02    0.121E+00
DAV:  13    -0.126944229678E+03   -0.53496E-06   -0.33424E-05   280   0.513E-02    0.909E-01
DAV:  14    -0.126944230536E+03   -0.85781E-06   -0.20845E-05   272   0.414E-02
   1 F= -.12694423E+03 E0= -.12694423E+03  d E =-.119009E-32
```

```
* Integrated atomic properties
# Integrable properties 1 to 4
# Id   cp   ncp   Name  Z   mult     Volume            Pop             Lap          electrons
  1    1    1      H    1   --   8.04686822E+01  1.72207480E+00  6.70297715E-01  1.71520113E+00
  2    2    2      H    1   --   5.32811284E+01  1.01896942E+00 -3.43239457E-02  1.01910999E+00
  3    3    3      H    1   --   6.48664408E+01  1.77866033E+00 -8.24143718E+00  1.76824420E+00
  4    4    4      H    1   --   4.86734721E+01  1.00524190E+00  1.61157713E-01  1.00536640E+00
  5    5    5      H    1   --   6.48580176E+01  1.77904429E+00  1.57835365E-01  1.76909789E+00
  6    6    6      H    1   --   6.19244742E+01  1.77586463E+00  3.88360818E-01  1.76540299E+00
  7    7    7      H    1   --   6.72726411E+01  1.77832990E+00  1.68988664E-01  1.76797133E+00
  8    8    8      H    1   --   7.07889964E+01  1.77815491E+00  7.57751545E-01  1.76852530E+00
  9    9    9      H    1   --   6.68488464E+01  1.77714863E+00  6.58026550E-01  1.76675561E+00
  10   10   10     H    1   --   7.86228350E+01  1.78331871E+00  3.64898382E-01  1.77369668E+00
  11   11   11     H    1   --   6.51798367E+01  1.77907613E+00  4.48087163E-01  1.76869004E+00
  12   12   12     H    1   --   9.15284937E+01  1.72796823E+00  1.59035881E+00  1.72082518E+00
  13   13   13     H    1   --   7.82632972E+01  1.72465186E+00  5.18944513E-01  1.71716555E+00
  14   14   14     H    1   --   4.91784022E+01  1.01029249E+00  2.61793454E-01  1.01045854E+00
  15   15   15     H    1   --   6.37273806E+01  1.78104646E+00 -2.94794424E+00  1.77127827E+00
  16   16   16     H    1   --   6.41453758E+01  1.78798793E+00  3.73305262E-01  1.77817263E+00
  17   17   17     H    1   --   6.91534373E+01  1.77683683E+00  1.09195462E-01  1.76630332E+00
  18   18   18     H    1   --   6.41174068E+01  1.78034777E+00 -7.43297412E-03  1.77035390E+00
  19   19   19     H    1   --   6.38400056E+01  1.78671244E+00  6.63425607E-02  1.77681981E+00
  20   20   20     H    1   --   6.81127863E+01  1.78479463E+00  3.30250980E-01  1.77503305E+00
  21   21   21     H    1   --   6.33417685E+01  1.77921626E+00 -4.50037255E-01  1.76939425E+00
  22   22   22     H    1   --   7.84838496E+01  1.78171770E+00  1.53760568E-01  1.77198242E+00
  23   23   23     H    1   --   5.30080167E+01  1.01396344E+00 -1.82685402E+00  1.01406287E+00
  24   24   24     H    1   --   9.43188628E+01  1.73027731E+00  4.65953692E-01  1.72326238E+00
  25   25   25     Al   13  --   3.38501799E+01  1.06808531E+01 -1.78665973E+00  7.36053142E-01
  26   26   26     Al   13  --   3.31792179E+01  1.06644482E+01 -1.97953188E-02  7.29756127E-01
  27   27   27     Al   13  --   3.40291535E+01  1.04558639E+01 -4.78649995E-01  7.36940428E-01
  28   28   28     Al   13  --   3.38944529E+01  1.05454915E+01 -1.10211529E+00  7.37267515E-01
  29   29   29     Al   13  --   3.34134679E+01  1.07686804E+01 -2.27076684E-01  7.30165201E-01
  30   30   30     Al   13  --   3.37803892E+01  1.04946730E+01 -9.22240823E-01  7.37786343E-01
  31   31   31     Cs   55  --   2.37601843E+02  5.26862194E+01 -3.45706634E-01  8.18408568E+00
  32   32   32     Cs   55  --   2.53708476E+02  5.14521680E+01  2.28834388E+00  8.16655952E+00
  33   33   33     Hg   80  --   2.52657110E+02  7.40562225E+01  2.45057938E-01  1.99879165E+01
  34   34   34     Hg   80  --   2.64044622E+02  8.75535083E+01  8.21156305E+00  2.00002958E+01
------------------------------------------------------------------------------------------------
  Sum                            2.83416337E+03  3.68799825E+02  4.72510919E-13  1.00000000E+02
```

The error bar is the root of the sum of the squares of the two changes in each element's mean. It covers the settings and the choice between these two functionals, and not the choice of how to divide space.

| Element | First run (e) | Lighter settings (e) | HSE06 (e) | ± |
| --- | --- | --- | --- | --- |
| Cs | +0.829 | +0.830 | +0.825 | 0.005 |
| Al | +2.296 | +2.294 | +2.265 | 0.029 |
| Hg | -0.006 | -0.006 | +0.006 | 0.012 |
| H | -0.643 | -0.642 | -0.636 | 0.007 |

Hirshfeld's rule divides space otherwise. It shares the density at each point among the atoms in proportion to their free, neutral densities, and usually gives smaller charges. Here it was applied to the smooth valence density of the first run.

```
* Integrated atomic properties
# Integrable properties 1 to 4
# Id   cp   ncp   Name  Z   mult     Volume            Pop             Lap          electrons
  1    1    1      H    1   --   4.64843973E+01  1.18221544E+00 -1.73802870E-01  1.16641316E+00
  2    2    2      H    1   --   5.30584068E+01  1.01490316E+00  1.35536272E-02  1.01436959E+00
  3    3    3      H    1   --   3.42603979E+01  1.12841936E+00 -1.39122060E-01  1.10198787E+00
  4    4    4      H    1   --   4.98702378E+01  1.01324457E+00  1.09688309E-02  1.01255316E+00
  5    5    5      H    1   --   3.51377658E+01  1.12112607E+00 -1.65944705E-01  1.09815466E+00
  6    6    6      H    1   --   3.42699087E+01  1.11959419E+00 -1.34426493E-01  1.09582378E+00
  7    7    7      H    1   --   3.52356287E+01  1.12475452E+00 -1.53464494E-01  1.09848075E+00
  8    8    8      H    1   --   3.57637626E+01  1.12103226E+00 -2.07305944E-01  1.09663207E+00
  9    9    9      H    1   --   3.52320151E+01  1.12487408E+00 -1.53886170E-01  1.09859265E+00
  10   10   10     H    1   --   3.92524963E+01  1.12408742E+00 -2.03350021E-01  1.09948875E+00
  11   11   11     H    1   --   3.42202713E+01  1.12839510E+00 -1.38302656E-01  1.10196033E+00
  12   12   12     H    1   --   5.28277859E+01  1.18652356E+00 -1.45543208E-01  1.17024653E+00
  13   13   13     H    1   --   4.57630975E+01  1.17998863E+00 -1.49111366E-01  1.16329528E+00
  14   14   14     H    1   --   4.99058357E+01  1.01168135E+00  1.24428370E-02  1.01100498E+00
  15   15   15     H    1   --   3.38132751E+01  1.13572176E+00 -1.57828489E-01  1.11025733E+00
  16   16   16     H    1   --   3.38116361E+01  1.13573928E+00 -1.57831635E-01  1.11029704E+00
  17   17   17     H    1   --   3.69929129E+01  1.11049927E+00 -1.65413768E-01  1.08680614E+00
  18   18   18     H    1   --   3.49398126E+01  1.12336261E+00 -1.63871390E-01  1.10026569E+00
  19   19   19     H    1   --   3.34394772E+01  1.13294925E+00 -1.60177225E-01  1.10745943E+00
  20   20   20     H    1   --   3.49816351E+01  1.13115936E+00 -1.76507362E-01  1.10607670E+00
  21   21   21     H    1   --   3.34035854E+01  1.13305879E+00 -1.60739953E-01  1.10756967E+00
  22   22   22     H    1   --   3.94684974E+01  1.12464126E+00 -1.96656197E-01  1.09995551E+00
  23   23   23     H    1   --   5.31390121E+01  1.01616529E+00  1.33599328E-02  1.01562540E+00
  24   24   24     H    1   --   5.31935605E+01  1.19489501E+00 -1.60551411E-01  1.17860449E+00
  25   25   25     Al   13  --   1.35526121E+02  1.26402740E+01  5.38133912E-01  2.80812477E+00
  26   26   26     Al   13  --   1.32650369E+02  1.26734912E+01  5.50171639E-01  2.77682114E+00
  27   27   27     Al   13  --   1.42983859E+02  1.26817774E+01  5.63391812E-01  2.81721331E+00
  28   28   28     Al   13  --   1.35381059E+02  1.30782853E+01  5.20754737E-01  2.81504669E+00
  29   29   29     Al   13  --   1.33175005E+02  1.25957350E+01  5.35110510E-01  2.76866774E+00
  30   30   30     Al   13  --   1.39876700E+02  1.27008421E+01  5.42486325E-01  2.82738845E+00
  31   31   31     Cs   55  --   2.89547730E+02  5.29142246E+01  9.14747615E-01  8.67537570E+00
  32   32   32     Cs   55  --   3.09575529E+02  5.31112401E+01  7.97787278E-01  8.63784240E+00
  33   33   33     Hg   80  --   2.21683143E+02  8.12870880E+01 -8.70870505E-01  1.97582006E+01
  34   34   34     Hg   80  --   2.25298440E+02  7.53392095E+01 -8.78201135E-01  1.97633985E+01
------------------------------------------------------------------------------------------------
  Sum                            2.83416337E+03  3.65841199E+02  3.85165233E-11  1.00000000E+02
```

critic2 took 35.3 s, reading the grids included, with 16 threads (AMD EPYC).

| Element | Valence | Mean N | Hirshfeld charge (e) | Bader charge (e) |
| --- | --- | --- | --- | --- |
| Cs | 9 | 8.657 | +0.343 | +0.829 |
| Al | 3 | 2.802 | +0.198 | +2.296 |
| Hg | 20 | 19.761 | +0.239 | -0.006 |
| H | 1 | 1.098 | -0.098 | -0.643 |

The nominal charges are oxidation states that were assumed with the composition, and not calculated, so they need not be this structure's. Against them the mean Bader charges are Cs +0.83 for +1 (83%), Al +2.30 for +3 (77%), Hg -0.01 for +2 (the opposite sign) and H -0.64 for -1 (64%).

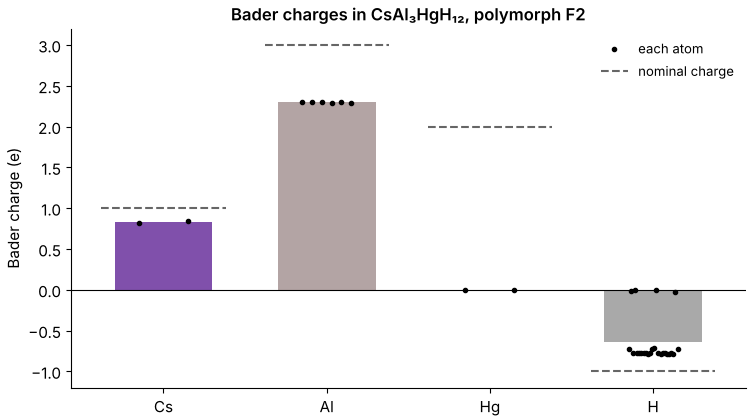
The Bader charge of each atom (dots) and each element's mean (bars), with the assumed nominal charges (dashed).

Neighbours are pairs with no third atom in the sphere that they span, and within 1.2 times either atom's nearest distance, with each distance scaled by the two covalent radii. A contact with under a fifth of the density of the densest one between the same elements is left out, as is one whose line dips twice. Along each pair's straight line the density of all electrons was interpolated, and its least value found. That lies close to the bond critical point of an unbent bond. It is low where closed shells touch, and higher where electrons are shared. Its place divides the distance into two radii.

| Pair | Distance (Å) | In the cell | Least density (e/Å³) | First radius (Å) | Second radius (Å) |
| --- | --- | --- | --- | --- | --- |
| H2–H4 | 0.751 | 1 | 1.815 | 0.38 | 0.38 |
| H14–H23 | 0.751 | 1 | 1.815 | 0.38 | 0.38 |
| Al4–H13 | 1.646 | 1 | 0.494 | 0.82 | 0.82 |
| Al6–H12 | 1.655 | 1 | 0.483 | 0.81 | 0.84 |
| Al3–H24 | 1.657 | 1 | 0.477 | 0.81 | 0.85 |
| Al1–H1 | 1.666 | 1 | 0.467 | 0.82 | 0.85 |
| Al5–H3 | 1.696 | 1 | 0.397 | 0.83 | 0.86 |
| Al5–H11 | 1.696 | 1 | 0.397 | 0.83 | 0.86 |
| Al2–H7 | 1.698 | 1 | 0.396 | 0.83 | 0.87 |
| Al2–H9 | 1.698 | 1 | 0.396 | 0.83 | 0.87 |
| Al5–H19 | 1.718 | 1 | 0.377 | 0.84 | 0.88 |
| Al5–H21 | 1.718 | 1 | 0.377 | 0.84 | 0.88 |
| Al2–H20 | 1.719 | 1 | 0.375 | 0.84 | 0.88 |
| Al2–H15 | 1.724 | 1 | 0.371 | 0.84 | 0.88 |
| Al2–H16 | 1.724 | 1 | 0.371 | 0.84 | 0.88 |
| Al1–H8 | 1.732 | 1 | 0.364 | 0.85 | 0.88 |
| Al3–H22 | 1.733 | 1 | 0.361 | 0.85 | 0.88 |
| Al5–H10 | 1.734 | 1 | 0.363 | 0.85 | 0.88 |
| Al1–H7 | 1.738 | 1 | 0.351 | 0.85 | 0.89 |
| Al1–H9 | 1.738 | 1 | 0.350 | 0.85 | 0.89 |
| Al3–H11 | 1.738 | 1 | 0.350 | 0.85 | 0.89 |
| Al3–H3 | 1.738 | 1 | 0.349 | 0.85 | 0.89 |
| Al4–H17 | 1.741 | 1 | 0.380 | 0.84 | 0.91 |
| Al2–H22 | 1.742 | 1 | 0.355 | 0.85 | 0.89 |
| Al6–H16 | 1.742 | 1 | 0.349 | 0.85 | 0.89 |
| Al6–H15 | 1.742 | 1 | 0.349 | 0.85 | 0.89 |
| Al6–H10 | 1.744 | 1 | 0.352 | 0.85 | 0.89 |
| Al4–H21 | 1.746 | 1 | 0.344 | 0.86 | 0.89 |
| Al4–H19 | 1.746 | 1 | 0.344 | 0.86 | 0.89 |
| Al4–H20 | 1.746 | 1 | 0.346 | 0.86 | 0.89 |
| Al6–H6 | 1.747 | 1 | 0.372 | 0.84 | 0.91 |
| Al5–H8 | 1.750 | 1 | 0.348 | 0.86 | 0.89 |
| Al1–H6 | 1.754 | 1 | 0.371 | 0.84 | 0.91 |
| Al4–H18 | 1.756 | 1 | 0.366 | 0.84 | 0.91 |
| Al3–H17 | 1.761 | 1 | 0.367 | 0.85 | 0.92 |
| Al6–H5 | 1.762 | 1 | 0.363 | 0.85 | 0.92 |
| Al1–H5 | 1.766 | 1 | 0.356 | 0.85 | 0.92 |
| Al3–H18 | 1.769 | 1 | 0.353 | 0.85 | 0.92 |
| Cs2–H16 | 2.846 | 1 | 0.090 | 1.74 | 1.11 |
| Cs2–H15 | 2.847 | 1 | 0.090 | 1.74 | 1.11 |
| Cs1–H21 | 2.881 | 1 | 0.085 | 1.76 | 1.12 |
| Cs1–H19 | 2.884 | 1 | 0.084 | 1.76 | 1.12 |
| Cs2–H18 | 2.996 | 1 | 0.066 | 1.80 | 1.20 |
| Cs2–H24 | 3.021 | 1 | 0.072 | 1.78 | 1.24 |
| Cs1–H1 | 3.080 | 1 | 0.065 | 1.82 | 1.26 |
| Cs1–H23 | 3.083 | 1 | 0.049 | 1.88 | 1.20 |
| Cs2–H4 | 3.085 | 1 | 0.049 | 1.88 | 1.20 |
| Cs1–H2 | 3.086 | 1 | 0.049 | 1.88 | 1.20 |
| Cs1–H5 | 3.086 | 1 | 0.056 | 1.85 | 1.23 |
| Cs2–H14 | 3.094 | 1 | 0.050 | 1.89 | 1.21 |
| Cs1–H24 | 3.096 | 1 | 0.058 | 1.86 | 1.24 |
| Cs1–H13 | 3.101 | 1 | 0.063 | 1.83 | 1.27 |
| Cs1–H13 | 3.109 | 1 | 0.062 | 1.83 | 1.27 |
| Cs2–H12 | 3.120 | 1 | 0.061 | 1.84 | 1.28 |
| Cs2–H12 | 3.123 | 1 | 0.060 | 1.84 | 1.28 |
| Cs2–H1 | 3.148 | 1 | 0.054 | 1.89 | 1.26 |
| Cs1–Hg1 | 3.697 | 2 | 0.061 | 1.85 | 1.85 |
| Cs1–Hg2 | 3.794 | 1 | 0.054 | 1.90 | 1.90 |
| Cs2–Hg1 | 3.802 | 1 | 0.052 | 1.90 | 1.90 |
| Cs1–Hg2 | 3.806 | 1 | 0.053 | 1.90 | 1.90 |
| Cs2–Hg1 | 3.808 | 1 | 0.052 | 1.90 | 1.90 |
| Cs1–Cs2 | 4.322 | 1 | 0.018 | 2.16 | 2.16 |

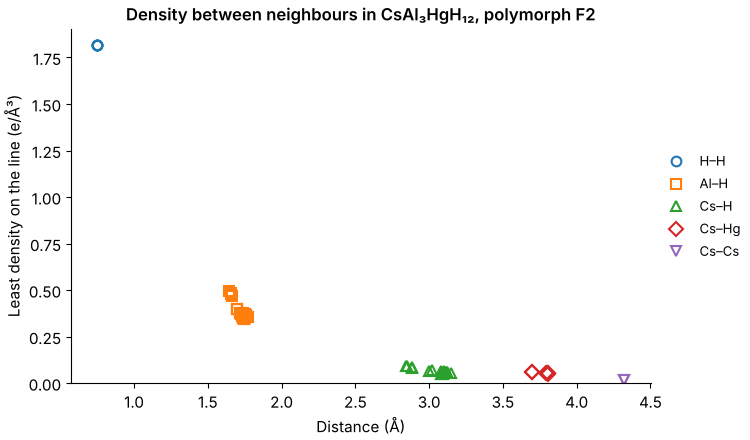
The least electron density on the straight line between each pair of neighbours, against their distance.

This is the density in e/Å³ along the densest contact of each pair of elements, against the share of the way from the first atom to the second.

| Share | H–H, 0.75 Å | Al–H, 1.65 Å | Cs–H, 2.85 Å | Cs–Hg, 3.70 Å | Cs–Cs, 4.32 Å |
| --- | --- | --- | --- | --- | --- |
| 0.15 | 2.35 | 31.3 | 21.6 | 6.69 | 3.27 |
| 0.20 | 2.19 | 14.4 | 5.91 | 2.02 | 1.28 |
| 0.25 | 2.06 | 6.18 | 2.29 | 1.05 | 0.616 |
| 0.30 | 1.96 | 2.65 | 1.32 | 0.555 | 0.272 |
| 0.35 | 1.89 | 1.24 | 0.817 | 0.277 | 0.114 |
| 0.40 | 1.85 | 0.703 | 0.49 | 0.138 | 0.049 |
| 0.45 | 1.82 | 0.526 | 0.286 | 0.0778 | 0.0246 |
| 0.50 | 1.81 | 0.494 | 0.17 | 0.0614 | 0.0185 |
| 0.55 | 1.82 | 0.522 | 0.111 | 0.075 | 0.0245 |
| 0.60 | 1.85 | 0.578 | 0.0908 | 0.123 | 0.0487 |
| 0.65 | 1.9 | 0.657 | 0.0999 | 0.232 | 0.114 |
| 0.70 | 1.97 | 0.767 | 0.139 | 0.486 | 0.27 |
| 0.75 | 2.06 | 0.915 | 0.215 | 1.15 | 0.614 |
| 0.80 | 2.19 | 1.11 | 0.349 | 3.16 | 1.27 |
| 0.85 | 2.36 | 1.36 | 0.593 | 9.53 | 3.26 |

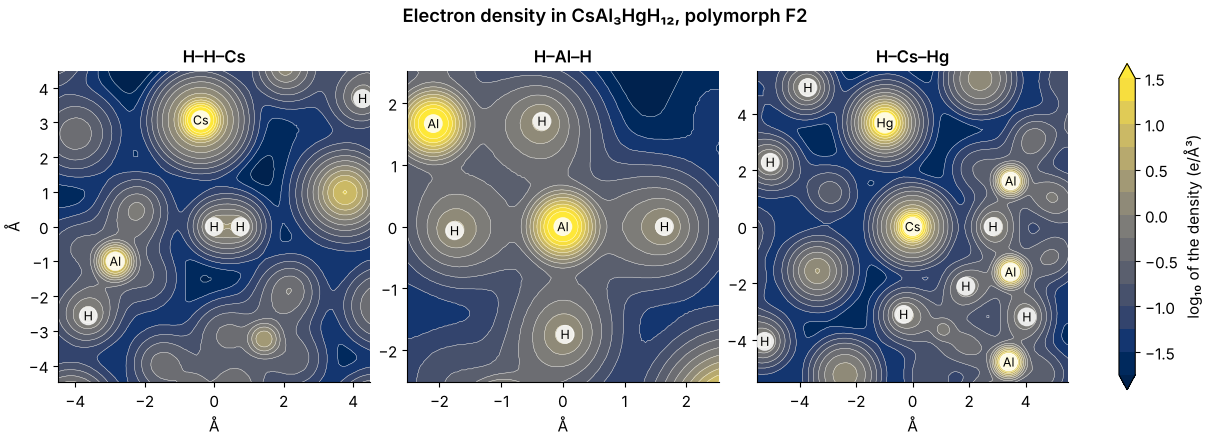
The density of all electrons in planes through H–H–Cs, H–Al–H and H–Cs–Hg, with contours a quarter of a decade apart. Atoms within 0.35 Å of a plane are labelled.

The electron localisation function, ELF, is near 1 where electrons pair, 0.5 in a uniform gas, and near 0 between closed shells. It was found from the smooth valence orbitals on a grid of 36×48×60 points, so it is only qualitative near a nucleus, and means nothing inside the cores. These are its values along the same lines.

| Share | H–H | Al–H | Cs–H | Cs–Hg | Cs–Cs |
| --- | --- | --- | --- | --- | --- |
| 0.25 | 1.00 | 0.35 | 0.88 | 0.91 | 0.88 |
| 0.30 | 1.00 | 0.68 | 0.91 | 0.87 | 0.80 |
| 0.35 | 1.00 | 0.88 | 0.89 | 0.75 | 0.56 |
| 0.40 | 1.00 | 0.94 | 0.84 | 0.40 | 0.16 |
| 0.45 | 1.00 | 0.97 | 0.69 | 0.09 | 0.02 |
| 0.50 | 1.00 | 0.99 | 0.35 | 0.04 | 0.01 |
| 0.55 | 1.00 | 0.99 | 0.10 | 0.10 | 0.02 |
| 0.60 | 1.00 | 1.00 | 0.06 | 0.26 | 0.16 |
| 0.65 | 1.00 | 1.00 | 0.12 | 0.35 | 0.55 |
| 0.70 | 1.00 | 1.00 | 0.48 | 0.38 | 0.79 |
| 0.75 | 1.00 | 1.00 | 0.89 | 0.43 | 0.88 |

| Pair | Mean ELF where the density is least |
| --- | --- |
| H–H | 1.00 |
| Al–H | 0.92 |
| Cs–H | 0.04 |
| Cs–Hg | 0.04 |
| Cs–Cs | 0.01 |

Only the outer shell of Al counts in this ELF, which raises it beside that element even where a bond is ionic. A high value there doesn't show covalent bonding.

Its maxima above 0.6 that lie over 0.45 Å from every nucleus mark bonding pairs, lone pairs, or the closed outer shell of an anion or a cation. One this close to a heavy atom can lie inside its core. In a void with almost no density the function is unreliable. Those over 0.5 Å beyond the nearest atom's covalent radius aren't listed. This is the highest beside each site.

| Nearest site | ELF | Fractional position | Distance (Å) | Next nearest | Its distance (Å) |
| --- | --- | --- | --- | --- | --- |
| Cs2 | 0.91 | 0.056 0.750 0.733 | 0.89 | H16 | 2.28 |
| Cs1 | 0.91 | 0.667 0.979 0.117 | 0.90 | H19 | 2.35 |

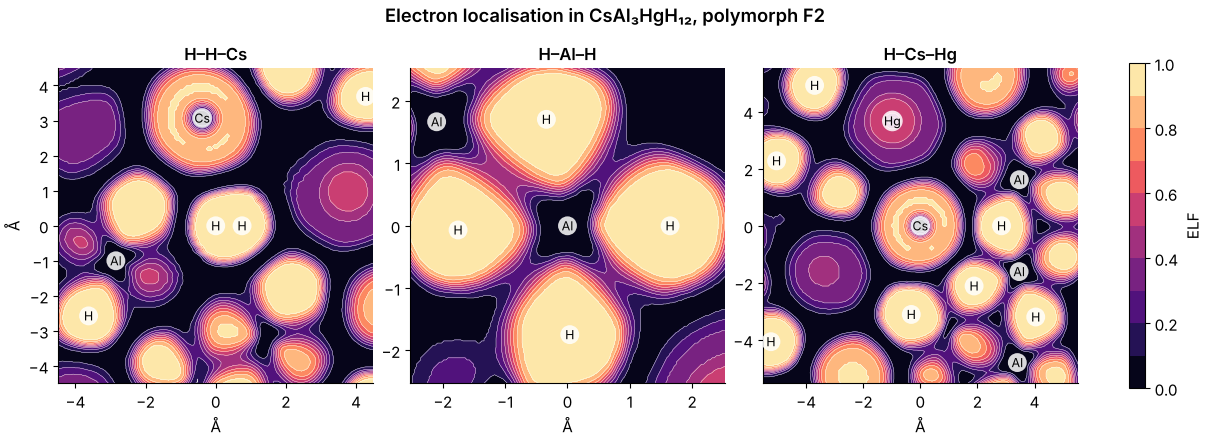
The electron localisation function of the valence electrons in planes through H–H–Cs, H–Al–H and H–Cs–Hg. Atoms within 0.35 Å of a plane are labelled, and values inside their cores mean nothing. Any specks or ragged edges where the density is low are numerical noise.

VASP averages an electron's electrostatic energy in the smooth density over a small sphere round each nucleus. Between atoms of one element, a lower energy tends to bind the core electrons more tightly. It isn't a core level, which also feels exchange and correlation, and the true shape of the atom's own shells inside its sphere. So calculated core levels can split by more or less. These are VASP's values in eV, with the atoms in order of atomic number.

```
 average (electrostatic) potential at core
       1 -32.4571       2 -35.3615       3 -33.5831       4 -35.3822       5 -33.2985
       6 -33.2403       7 -33.5597       8 -33.4479       9 -33.5611      10 -33.4310
      11 -33.5863      12 -32.3422      13 -32.2833      14 -35.3998      15 -33.6731
      16 -33.6718      17 -33.1288      18 -33.2962      19 -33.6506      20 -33.4643
      21 -33.6494      22 -33.4947      23 -35.3847      24 -32.3366      25 -80.7654
      26 -81.0092      27 -80.7323      28 -80.6814      29 -81.0078      30 -80.7351
      31 -76.7499      32 -76.7953      33 -98.4935      34 -98.1044
```

| Site | Energy at the core (eV) | Below the element's mean (eV) | Madelung potential of the Bader charges (V) | Of the nominal charges (V) |
| --- | --- | --- | --- | --- |
| Cs1 | -76.750 | -0.02 | -7.17 | -9.89 |
| Cs2 | -76.795 | +0.02 | -7.21 | -9.56 |
| Al1 | -80.765 | -0.06 | -24.64 | -34.52 |
| Al2 | -81.009 | +0.19 | -25.07 | -31.50 |
| Al3 | -80.732 | -0.09 | -24.58 | -29.66 |
| Al4 | -80.681 | -0.14 | -24.44 | -34.44 |
| Al5 | -81.008 | +0.19 | -25.03 | -32.80 |
| Al6 | -80.735 | -0.09 | -24.37 | -29.84 |
| Hg1 | -98.493 | +0.19 | -1.92 | -14.64 |
| Hg2 | -98.104 | -0.19 | -2.49 | -12.49 |
| H1 | -32.457 | -1.15 | +8.85 | +7.39 |
| H2 | -35.361 | +1.75 | -2.05 | -16.36 |
| H3 | -33.583 | -0.03 | +12.91 | +20.07 |
| H4 | -35.382 | +1.77 | -2.24 | -16.74 |
| H5 | -33.298 | -0.31 | +13.27 | +17.60 |
| H6 | -33.240 | -0.37 | +12.91 | +19.48 |
| H7 | -33.560 | -0.05 | +12.85 | +15.30 |
| H8 | -33.448 | -0.16 | +12.51 | +9.93 |
| H9 | -33.561 | -0.05 | +12.82 | +15.32 |
| H10 | -33.431 | -0.18 | +12.93 | +18.93 |
| H11 | -33.586 | -0.03 | +12.94 | +20.08 |
| H12 | -32.342 | -1.27 | +8.94 | +13.84 |
| H13 | -32.283 | -1.33 | +8.91 | +7.22 |
| H14 | -35.400 | +1.79 | -2.31 | -16.75 |
| H15 | -33.673 | +0.06 | +13.35 | +18.97 |
| H16 | -33.672 | +0.06 | +13.38 | +18.97 |
| H17 | -33.129 | -0.48 | +12.93 | +12.83 |
| H18 | -33.296 | -0.32 | +13.40 | +18.60 |
| H19 | -33.651 | +0.04 | +13.33 | +14.64 |
| H20 | -33.464 | -0.15 | +12.86 | +17.76 |
| H21 | -33.649 | +0.04 | +13.31 | +14.62 |
| H22 | -33.495 | -0.12 | +12.65 | +18.78 |
| H23 | -35.385 | +1.77 | -1.96 | -16.21 |
| H24 | -32.337 | -1.28 | +9.16 | +17.71 |

The Madelung potentials are Ewald sums over point charges at the other nuclei. A higher one binds electrons more tightly, but it leaves out the atom's own charge and the shapes of its neighbours, so it need not follow small shifts. Their energy, E = ½ Σ qV, is -7.95 eV per atom with the Bader charges and -13.29 with the nominal ones.

## Thermal expansion and heat capacity of polymorph F2

The phonons here are calculated in the learned interatomic potential that was used for the structure search.

A harmonic crystal doesn't expand. A real one does because its frequencies change with strain, so that straining it can lower the phonons' free energy at the cost of some elastic energy. Two routes are taken. The first expands to first order about the static structure, which gives every direction. The second finds the least of the free energy over several volumes, which also gives the bulk modulus against temperature, but it keeps the static shape of the cell at each volume. Neither includes the change of frequency that the phonons' own amplitudes bring.

Polymorph F2's values are those of ordering F2-1 (P1, 34 atoms) alone. It stands for 97% of the weight at 300 K, which is its own and that of any other orderings that weren't calculated and are assigned to it. It is periodic, so disorder among the sites isn't included.

### Polymorph F2

The ordering (P1, 34 atoms) was taken from DFT and relaxed again in the learned potential, since phonons need a structure at rest in the forces that are used. Its volume went from 12.352 to 12.315 Å³ per atom, a change of −0.3%, and the furthest that an atom moved within the cell was 0.112 Å. The conventional cell is then a = 5.796, b = 7.826 and c = 10.101 Å, with α = 106.7°, β = 106.7° and γ = 90.0°.

The force constants come from moving each of the 34 atoms of the primitive cell by ±0.02 Å along three axes, in a supercell of 3332 atoms. On a mesh of 10×8×6 wave vectors, which avoids Γ, the frequencies reach 128.85 THz and average 24.90 THz. The lowest is 0.24 THz, so none is imaginary.

The mesh's modes are spread as follows, per atom of the crystal. Each mode is divided among the elements by their shares of its kinetic energy.

| Frequency (THz) | All | H | Al | Cs | Hg |
| --- | --- | --- | --- | --- | --- |
| 0.00 to 4.30 | 0.4420 | 0.0121 | 0.0797 | 0.1740 | 0.1762 |
| 4.30 to 8.59 | 0.3543 | 0.1155 | 0.2367 | 0.0019 | 0.0002 |
| 8.59 to 12.89 | 0.3551 | 0.1845 | 0.1702 | 0.0004 | 0.0001 |
| 12.89 to 17.18 | 0.1290 | 0.1222 | 0.0068 | 0.0000 | 0.0000 |
| 17.18 to 21.48 | 0.3092 | 0.3004 | 0.0087 | 0.0000 | 0.0000 |
| 21.48 to 25.77 | 0.1949 | 0.1895 | 0.0053 | 0.0000 | 0.0000 |
| 25.77 to 30.07 | 0.2585 | 0.2517 | 0.0067 | 0.0000 | 0.0000 |
| 30.07 to 34.36 | 0.1842 | 0.1793 | 0.0049 | 0.0000 | 0.0000 |
| 34.36 to 38.66 | 0.0669 | 0.0644 | 0.0025 | 0.0000 | 0.0000 |
| 38.66 to 42.95 | 0.0995 | 0.0989 | 0.0006 | 0.0000 | 0.0000 |
| 42.95 to 47.25 | 0.1377 | 0.1357 | 0.0021 | 0.0000 | 0.0000 |
| 47.25 to 51.54 | 0.1922 | 0.1892 | 0.0029 | 0.0000 | 0.0000 |
| 51.54 to 55.84 | 0.1061 | 0.1048 | 0.0013 | 0.0000 | 0.0000 |
| 55.84 to 60.13 | 0.1115 | 0.1106 | 0.0009 | 0.0000 | 0.0000 |
| 124.56 to 128.86 | 0.0588 | 0.0588 | 0.0000 | 0.0000 | 0.0000 |

#### Heat capacity and entropy

With x = hν/kT, a mode adds k·x²eˣ/(eˣ − 1)² to the heat capacity, k[x/(eˣ − 1) − ln(1 − e⁻ˣ)] to the entropy, and hν/2 + kT ln(1 − e⁻ˣ) to the free energy. These are averaged over the mesh, and given per atom. The mean square frequency is 1127.18 THz², which corresponds to a Debye temperature of (h/k)·√(5⟨ν²⟩/3) = 2080 K.

| T (K) | Free energy (meV) | Energy (meV) | Entropy (k) | Cv (k) | Cv (J/(g K)) |
| --- | --- | --- | --- | --- | --- |
| 0 | 154.45 | 154.45 | 0.0000 | 0.0000 | 0.0000 |
| 30 | 154.26 | 154.78 | 0.2011 | 0.2708 | 0.0898 |
| 40 | 154.05 | 155.04 | 0.2876 | 0.3311 | 0.1097 |
| 50 | 153.77 | 155.35 | 0.3673 | 0.3852 | 0.1277 |
| 75 | 152.78 | 156.32 | 0.5487 | 0.5186 | 0.1718 |
| 100 | 151.41 | 157.58 | 0.7159 | 0.6490 | 0.2151 |
| 125 | 149.70 | 159.11 | 0.8740 | 0.7711 | 0.2555 |
| 150 | 147.65 | 160.90 | 1.0247 | 0.8846 | 0.2931 |
| 200 | 142.62 | 165.16 | 1.3082 | 1.0919 | 0.3618 |
| 250 | 136.41 | 170.28 | 1.5722 | 1.2788 | 0.4238 |
| 300 | 129.09 | 176.16 | 1.8206 | 1.4480 | 0.4798 |
| 350 | 120.74 | 182.73 | 2.0555 | 1.6009 | 0.5305 |
| 400 | 111.40 | 189.93 | 2.2784 | 1.7384 | 0.5761 |
| 450 | 101.12 | 197.69 | 2.4904 | 1.8615 | 0.6169 |
| 500 | 89.95 | 205.95 | 2.6923 | 1.9712 | 0.6532 |
| 600 | 65.10 | 223.76 | 3.0686 | 2.1548 | 0.7141 |
| 700 | 37.16 | 242.98 | 3.4120 | 2.2983 | 0.7616 |
| 800 | 6.38 | 263.29 | 3.7266 | 2.4106 | 0.7988 |
| 900 | −26.99 | 284.45 | 4.0158 | 2.4992 | 0.8282 |
| 1000 | −62.77 | 306.31 | 4.2829 | 2.5698 | 0.8516 |

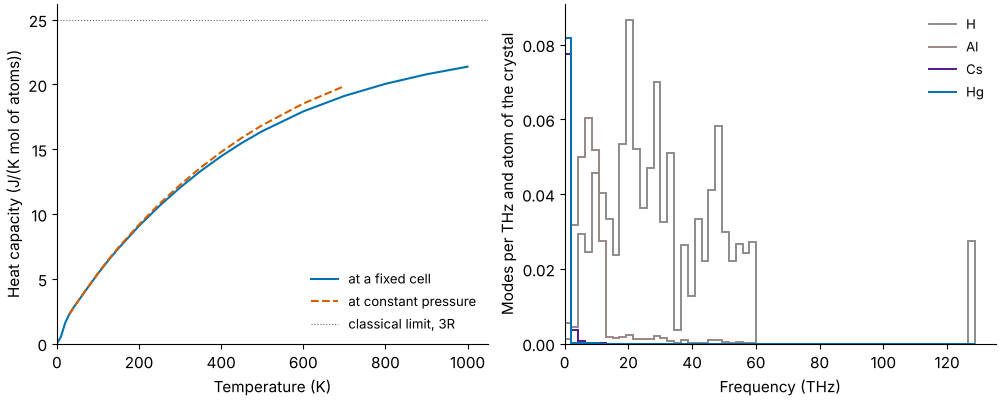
The lattice's heat capacity in F2 (left), and the density of the phonons from which it comes, divided among the elements by their shares of each mode's kinetic energy (right). The curve at constant pressure ends before the strain from warming passes 1.7% in the mean or 3% in one direction.

#### Stiffness

The cell was strained by ±0.6% in each of the six Voigt directions, with shears as engineering strains, and its atoms were relaxed each time. x, y and z are the Cartesian axes in which the conventional cell's unit vectors are a = (−1.000, 0.000, −0.001), b = (0.000, −1.000, 0.001), c = (0.286, 0.288, 0.914). Stresses are in GPa, and positive in tension.

| Strain | xx | yy | zz | yz | xz | xy | Energy (meV/atom) | Largest shift (Å) |
| --- | --- | --- | --- | --- | --- | --- | --- | --- |
| +xx | 0.482 | 0.032 | 0.048 | 0.009 | 0.000 | 0.000 | 0.112 | 0.006 |
| −xx | −0.492 | −0.033 | −0.051 | −0.010 | 0.000 | 0.000 | 0.113 | 0.006 |
| +yy | 0.032 | 0.324 | 0.045 | −0.033 | 0.000 | 0.000 | 0.075 | 0.016 |
| −yy | −0.033 | −0.336 | −0.046 | 0.035 | 0.000 | 0.000 | 0.077 | 0.017 |
| +zz | 0.048 | 0.044 | 0.144 | 0.012 | 0.000 | 0.000 | 0.034 | 0.016 |
| −zz | −0.050 | −0.047 | −0.158 | −0.014 | 0.000 | 0.000 | 0.036 | 0.015 |
| +yz | 0.010 | −0.035 | 0.013 | 0.060 | 0.000 | 0.000 | 0.014 | 0.015 |
| −yz | −0.009 | 0.034 | −0.014 | −0.060 | 0.000 | 0.000 | 0.014 | 0.015 |
| +xz | 0.000 | 0.000 | −0.001 | 0.000 | 0.051 | 0.018 | 0.012 | 0.026 |
| −xz | −0.001 | 0.000 | −0.001 | 0.000 | −0.051 | −0.018 | 0.012 | 0.026 |
| +xy | 0.001 | 0.001 | 0.000 | 0.000 | 0.018 | 0.079 | 0.018 | 0.017 |
| −xy | 0.001 | 0.001 | 0.000 | 0.000 | −0.018 | −0.079 | 0.018 | 0.017 |

Each column of the stiffness is the difference between two such stresses over 0.012. So C₁₁ = (0.482 − (−0.492))/0.012 = 81.2 GPa. Making the matrix symmetric and giving it the relaxed structure's symmetry changes no entry by more than 0.1 GPa.

| C (GPa) | xx | yy | zz | yz | xz | xy |
| --- | --- | --- | --- | --- | --- | --- |
| xx | 81.2 | 5.4 | 8.2 | 1.6 | 0.1 | 0.0 |
| yy | 5.4 | 55.0 | 7.6 | −5.7 | 0.0 | 0.0 |
| zz | 8.2 | 7.6 | 25.1 | 2.2 | 0.0 | 0.0 |
| yz | 1.6 | −5.7 | 2.2 | 10.0 | 0.0 | 0.0 |
| xz | 0.1 | 0.0 | 0.0 | 0.0 | 8.5 | 3.0 |
| xy | 0.0 | 0.0 | 0.0 | 0.0 | 3.0 | 13.2 |

Its least eigenvalue is 7.1 GPa, so it resists every strain. Its inverse is the compliance S, and one over the sum of S's upper left nine entries is the static bulk modulus under even pressure, 18.4 GPa.

#### Grüneisen parameters

The force constants were calculated again in each of the twelve strained cells. A mode with eigenvector e and angular frequency ω then has γᵢ = −⟨e|∂D/∂εᵢ|e⟩/(2ω²) = −∂ln ω/∂εᵢ, where D is the dynamical matrix, and its volume parameter is the mean of γ along x, y and z. The optical modes at Γ are these. Each tensor is given the relaxed structure's symmetry, since a supercell can have less. Modes within 0.005 THz share their mean. No separate long-range electric term is added to the phonons, so the splitting of longitudinal from transverse optical modes is missing at Γ and rough near it.

| Mode | THz | Mostly | γ xx | γ yy | γ zz | γ volume |
| --- | --- | --- | --- | --- | --- | --- |
| 4 | 0.71 | Hg 71% | −1.63 | 1.45 | −3.36 | −1.18 |
| 5 | 0.86 | Hg 79% | 3.98 | 1.01 | 2.79 | 2.59 |
| 6 | 0.92 | Hg 91% | −1.56 | 5.89 | 1.85 | 2.06 |
| 7 | 1.08 | Hg 59% | 0.78 | 0.51 | 0.13 | 0.47 |
| 8 | 1.30 | Hg 45% | 4.43 | 0.71 | 4.04 | 3.06 |
| 9 | 1.45 | Hg 57% | 1.67 | 0.91 | 2.02 | 1.54 |
| 10 | 1.63 | Cs 46% | 3.53 | 1.71 | 2.07 | 2.44 |
| 11 | 1.64 | Cs 65% | 1.20 | −0.23 | 0.50 | 0.49 |
| 12 | 1.90 | Cs 59% | 0.18 | 0.92 | 1.10 | 0.73 |
| 13 | 2.01 | Cs 75% | 0.46 | 0.71 | 1.64 | 0.94 |
| 14 | 2.03 | Cs 63% | 4.07 | 1.23 | 1.62 | 2.31 |
| 15 | 3.18 | Al 57% | 0.65 | 1.04 | 2.96 | 1.55 |
| 16 | 4.17 | Al 90% | 1.44 | 0.48 | 0.41 | 0.77 |
| 17 | 4.76 | Al 88% | −0.25 | 0.80 | 1.01 | 0.52 |
| 18 | 5.52 | H 96% | −0.23 | 2.93 | 5.92 | 2.87 |
| 19 | 5.96 | Al 86% | −0.15 | 0.32 | 0.58 | 0.25 |
| 20 | 6.15 | H 88% | 1.15 | 3.05 | 4.80 | 3.00 |
| 21 | 6.83 | Al 94% | −0.01 | 0.54 | 0.00 | 0.18 |
| 22 | 6.86 | Al 93% | −0.14 | 1.24 | −0.06 | 0.35 |
| 23 | 7.01 | H 92% | −2.63 | −1.34 | 0.18 | −1.26 |
| 24 | 7.26 | H 92% | 0.59 | 3.52 | 0.72 | 1.61 |
| 25 | 7.61 | Al 89% | 2.12 | −0.19 | −0.03 | 0.63 |
| 26 | 8.06 | Al 90% | 0.24 | 1.22 | 0.00 | 0.49 |
| 27 | 8.25 | Al 94% | 0.43 | 0.51 | −0.04 | 0.30 |
| 28 | 8.29 | Al 80% | 1.66 | −0.28 | −0.15 | 0.41 |
| 29 | 8.37 | Al 94% | 0.40 | 0.63 | 0.06 | 0.36 |
| 30 | 9.89 | Al 69% | 0.79 | 0.86 | 0.32 | 0.66 |
| 31 | 9.96 | Al 89% | 0.51 | 0.06 | 0.12 | 0.23 |
| 32 | 10.13 | H 60% | 0.81 | 1.40 | 0.46 | 0.89 |
| 33 | 10.24 | H 90% | 2.48 | 1.89 | −1.13 | 1.08 |
| 34 | 10.49 | H 62% | 0.66 | 1.57 | 0.85 | 1.02 |
| 35 | 10.53 | H 63% | 0.87 | 1.39 | 1.19 | 1.15 |
| 36 | 11.39 | Al 67% | −0.16 | 0.83 | 0.27 | 0.31 |
| 37 | 11.58 | H 97% | 0.68 | 2.42 | 0.73 | 1.27 |
| 38 | 11.70 | Al 89% | −0.24 | 0.58 | 0.42 | 0.25 |
| 39 | 12.14 | H 74% | 0.21 | 1.68 | 0.12 | 0.67 |
| 40 | 12.70 | H 100% | 0.00 | 2.25 | −0.19 | 0.69 |
| 41 | 14.76 | H 100% | 0.69 | 1.57 | −0.07 | 0.73 |
| 42 | 14.92 | H 95% | −0.15 | 0.16 | 0.05 | 0.02 |
| 43 | 17.01 | H 99% | −0.07 | 0.63 | −0.13 | 0.14 |
| 44 | 17.09 | H 97% | −0.12 | 1.25 | 0.38 | 0.51 |
| 45 | 17.91 | H 98% | 0.00 | 1.25 | 0.23 | 0.49 |
| 46 | 18.41 | H 95% | 0.69 | −1.00 | 0.06 | −0.08 |
| 47 | 18.64 | H 97% | 0.63 | −0.07 | −0.06 | 0.17 |
| 48 | 18.65 | H 97% | −0.16 | 1.33 | 0.12 | 0.43 |
| 49 | 19.21 | H 99% | 1.36 | 0.39 | 0.15 | 0.63 |
| 50 | 19.44 | H 96% | −0.07 | 1.21 | 0.18 | 0.44 |
| 51 | 20.09 | H 99% | 1.66 | 0.19 | 0.02 | 0.62 |
| 52 | 20.59 | H 95% | −0.42 | 0.71 | 0.03 | 0.11 |
| 53 | 20.81 | H 96% | −0.51 | 0.99 | 0.13 | 0.20 |
| 54 | 21.00 | H 99% | 0.77 | 0.16 | 0.20 | 0.37 |
| 55 | 21.46 | H 98% | −0.05 | 0.86 | −0.02 | 0.26 |
| 56 | 21.91 | H 95% | 0.38 | 0.09 | 0.06 | 0.18 |
| 57 | 22.30 | H 95% | 0.40 | 0.06 | 0.04 | 0.17 |
| 58 | 22.85 | H 97% | 0.52 | 0.46 | 0.00 | 0.33 |
| 59 | 23.93 | H 100% | 0.50 | 0.05 | 0.01 | 0.19 |
| 60 | 24.21 | H 98% | 0.26 | 0.63 | −0.03 | 0.29 |
| 61 | 25.43 | H 91% | 0.58 | 0.06 | −0.01 | 0.21 |
| 62 | 25.61 | H 97% | −0.26 | 0.22 | 0.06 | 0.01 |
| 63 | 26.29 | H 100% | 0.59 | 0.12 | −0.10 | 0.20 |
| 64 | 28.19 | H 95% | 0.41 | 1.29 | 0.09 | 0.60 |
| 65 | 28.21 | H 99% | 0.22 | 0.36 | 0.01 | 0.20 |
| 66 | 29.14 | H 94% | 0.26 | 1.23 | 0.05 | 0.51 |
| 67 | 29.19 | H 97% | 1.49 | 0.34 | 0.10 | 0.64 |
| 68 | 29.27 | H 98% | 1.51 | 0.25 | 0.16 | 0.64 |
| 69 | 29.61 | H 98% | 0.12 | 1.00 | 0.21 | 0.45 |
| 70 | 30.15 | H 98% | 0.25 | 0.87 | 0.10 | 0.41 |
| 71 | 30.96 | H 95% | 1.33 | 0.09 | 0.04 | 0.49 |
| 72 | 31.16 | H 95% | 1.20 | 0.03 | 0.08 | 0.44 |
| 73 | 32.58 | H 99% | 0.98 | 0.14 | 0.23 | 0.45 |
| 74 | 32.82 | H 99% | 1.05 | 0.29 | 0.24 | 0.53 |
| 75 | 33.81 | H 99% | 0.78 | 0.09 | 0.17 | 0.35 |
| 76 | 34.18 | H 99% | 0.88 | 0.16 | 0.18 | 0.41 |
| 77 | 37.06 | H 96% | −0.10 | 0.65 | 0.12 | 0.22 |
| 78 | 37.30 | H 96% | −0.16 | 0.56 | 0.21 | 0.21 |
| 79 | 40.58 | H 100% | −0.02 | 0.40 | 0.31 | 0.23 |
| 80 | 41.53 | H 100% | −0.02 | 0.60 | 0.22 | 0.26 |
| 81 | 43.03 | H 99% | 0.02 | 0.73 | 0.06 | 0.27 |
| 82 | 43.35 | H 98% | 0.02 | 0.70 | 0.11 | 0.28 |
| 83 | 44.91 | H 100% | −0.12 | 0.59 | 0.05 | 0.18 |
| 84 | 45.44 | H 100% | −0.08 | 0.63 | 0.08 | 0.21 |
| 85 | 46.69 | H 97% | 0.01 | 0.27 | 0.49 | 0.26 |
| 86 | 47.26 | H 97% | 0.03 | 0.24 | 0.52 | 0.26 |
| 87 | 47.76 | H 100% | 0.72 | 1.16 | 0.09 | 0.65 |
| 88 | 48.16 | H 97% | 0.15 | 0.16 | 0.42 | 0.24 |
| 89 | 48.44 | H 99% | 2.44 | 0.10 | 0.12 | 0.89 |
| 90 | 48.71 | H 99% | 2.39 | 0.12 | 0.10 | 0.87 |
| 91 | 49.87 | H 98% | 0.28 | 0.42 | 0.26 | 0.32 |
| 92 | 50.08 | H 98% | 0.44 | 0.75 | 0.17 | 0.45 |
| 93 | 51.17 | H 98% | 1.91 | 0.08 | 0.13 | 0.71 |
| 94 | 51.31 | H 99% | 0.71 | 1.19 | 0.11 | 0.67 |
| 95 | 51.37 | H 98% | 1.98 | 0.03 | 0.13 | 0.72 |
| 96 | 54.43 | H 99% | 0.13 | 1.02 | 0.12 | 0.43 |
| 97 | 56.22 | H 99% | 1.17 | 0.31 | 0.08 | 0.52 |
| 98 | 56.58 | H 99% | 1.19 | 0.35 | 0.09 | 0.54 |
| 99 | 58.81 | H 100% | 1.29 | 0.22 | 0.07 | 0.53 |
| 100 | 59.29 | H 100% | 1.08 | 0.36 | 0.07 | 0.50 |
| 101 | 128.73 | H 100% | 0.01 | −0.03 | 0.00 | −0.01 |
| 102 | 128.84 | H 100% | 0.02 | −0.03 | 0.00 | −0.01 |

Over the whole mesh, with the branches numbered by frequency at each wave vector:

| Branch | Range (THz) | Mean γ | Its standard deviation | Heat capacity at 300 K (k) | Mostly |
| --- | --- | --- | --- | --- | --- |
| 1 | 0.24 to 0.63 | −0.90 | 0.74 | 0.999 | Hg 88% |
| 2 | 0.32 to 0.77 | 1.46 | 0.64 | 0.999 | Hg 84% |
| 3 | 0.43 to 0.83 | 0.94 | 0.45 | 0.999 | Hg 85% |
| 4 | 0.71 to 0.96 | 1.66 | 0.49 | 0.998 | Hg 78% |
| 5 | 0.87 to 1.05 | 1.69 | 0.36 | 0.998 | Hg 77% |
| 6 | 0.92 to 1.14 | 1.12 | 0.53 | 0.998 | Hg 50% |
| 7 | 1.09 to 1.21 | 1.15 | 0.24 | 0.997 | Hg 63% |
| 8 | 1.16 to 1.59 | 2.09 | 0.44 | 0.996 | Cs 75% |
| 9 | 1.37 to 1.66 | 1.85 | 0.32 | 0.995 | Cs 75% |
| 10 | 1.58 to 1.84 | 1.60 | 0.25 | 0.994 | Cs 83% |
| 11 | 1.71 to 2.03 | 1.84 | 0.26 | 0.992 | Cs 79% |
| 12 | 1.86 to 2.05 | 1.59 | 0.18 | 0.992 | Cs 86% |
| 13 | 2.03 to 3.98 | 0.60 | 0.44 | 0.979 | Al 75% |
| 14 | 2.09 to 4.15 | 0.79 | 0.32 | 0.974 | Al 78% |
| 15 | 3.19 to 4.77 | 0.74 | 0.28 | 0.966 | Al 80% |
| 16 | 3.67 to 5.30 | 0.68 | 0.11 | 0.956 | Al 84% |
| 17 | 4.14 to 5.51 | 0.82 | 0.24 | 0.949 | Al 78% |
| 18 | 5.16 to 5.70 | 1.34 | 0.84 | 0.938 | Al 54% |
| 19 | 5.50 to 5.96 | 1.30 | 0.74 | 0.932 | Al 50% |
| 20 | 5.78 to 6.19 | 1.80 | 0.41 | 0.926 | H 61% |
| 21 | 5.95 to 6.82 | 0.75 | 0.35 | 0.917 | Al 79% |
| 22 | 6.11 to 6.87 | 0.61 | 0.56 | 0.913 | Al 81% |
| 23 | 6.44 to 7.25 | 0.69 | 0.56 | 0.905 | Al 71% |
| 24 | 6.55 to 7.74 | 0.61 | 0.31 | 0.899 | Al 77% |
| 25 | 7.37 to 8.11 | 0.81 | 0.68 | 0.882 | Al 50% |
| 26 | 7.56 to 8.60 | 0.46 | 0.42 | 0.872 | Al 71% |
| 27 | 7.97 to 8.69 | 0.81 | 0.65 | 0.866 | Al 67% |
| 28 | 8.41 to 9.39 | 0.38 | 0.10 | 0.845 | Al 89% |
| 29 | 8.59 to 9.51 | 0.30 | 0.19 | 0.839 | Al 80% |
| 30 | 9.22 to 9.92 | 0.54 | 0.22 | 0.826 | Al 57% |
| 31 | 9.71 to 9.98 | 0.59 | 0.27 | 0.817 | Al 65% |
| 32 | 9.83 to 10.17 | 0.70 | 0.30 | 0.811 | Al 60% |
| 33 | 10.22 to 10.37 | 1.31 | 0.17 | 0.801 | H 87% |
| 34 | 10.41 to 10.51 | 1.65 | 0.28 | 0.796 | H 88% |
| 35 | 10.51 to 11.45 | 0.59 | 0.31 | 0.772 | H 65% |
| 36 | 11.37 to 11.72 | 0.48 | 0.12 | 0.760 | Al 59% |
| 37 | 11.54 to 11.79 | 0.76 | 0.29 | 0.754 | H 55% |
| 38 | 11.71 to 12.01 | 0.59 | 0.24 | 0.746 | H 52% |
| 39 | 12.08 to 13.41 | 0.54 | 0.28 | 0.721 | H 77% |
| 40 | 12.38 to 13.99 | 0.51 | 0.23 | 0.702 | H 95% |
| 41 | 12.79 to 14.76 | 0.44 | 0.39 | 0.668 | H 94% |
| 42 | 14.27 to 15.57 | 0.44 | 0.40 | 0.639 | H 95% |
| 43 | 15.28 to 17.36 | 0.14 | 0.12 | 0.582 | H 96% |
| 44 | 15.57 to 17.88 | 0.29 | 0.11 | 0.565 | H 95% |
| 45 | 17.16 to 18.45 | 0.25 | 0.12 | 0.528 | H 96% |
| 46 | 17.73 to 18.73 | 0.24 | 0.06 | 0.508 | H 96% |
| 47 | 18.66 to 19.35 | 0.26 | 0.07 | 0.486 | H 96% |
| 48 | 18.81 to 19.66 | 0.27 | 0.07 | 0.477 | H 97% |
| 49 | 19.16 to 20.10 | 0.45 | 0.09 | 0.465 | H 97% |
| 50 | 19.35 to 20.26 | 0.37 | 0.07 | 0.455 | H 97% |
| 51 | 19.77 to 20.57 | 0.38 | 0.10 | 0.444 | H 98% |
| 52 | 20.36 to 20.86 | 0.30 | 0.10 | 0.436 | H 97% |
| 53 | 20.54 to 21.23 | 0.21 | 0.14 | 0.424 | H 98% |
| 54 | 20.65 to 21.50 | 0.19 | 0.13 | 0.414 | H 98% |
| 55 | 21.38 to 22.12 | 0.20 | 0.05 | 0.396 | H 98% |
| 56 | 21.60 to 22.67 | 0.24 | 0.09 | 0.388 | H 97% |
| 57 | 22.35 to 23.53 | 0.27 | 0.05 | 0.363 | H 98% |
| 58 | 22.54 to 23.70 | 0.25 | 0.06 | 0.355 | H 98% |
| 59 | 23.64 to 24.62 | 0.20 | 0.05 | 0.328 | H 98% |
| 60 | 23.83 to 25.31 | 0.19 | 0.06 | 0.320 | H 96% |
| 61 | 24.52 to 26.87 | 0.17 | 0.05 | 0.282 | H 95% |
| 62 | 25.06 to 26.96 | 0.14 | 0.07 | 0.274 | H 96% |
| 63 | 26.37 to 27.60 | 0.29 | 0.06 | 0.255 | H 98% |
| 64 | 27.15 to 28.21 | 0.27 | 0.08 | 0.238 | H 99% |
| 65 | 27.64 to 28.64 | 0.53 | 0.07 | 0.232 | H 97% |
| 66 | 27.79 to 29.16 | 0.56 | 0.09 | 0.223 | H 98% |
| 67 | 28.94 to 29.27 | 0.59 | 0.03 | 0.211 | H 97% |
| 68 | 29.23 to 29.59 | 0.55 | 0.03 | 0.205 | H 96% |
| 69 | 29.53 to 29.90 | 0.43 | 0.03 | 0.198 | H 98% |
| 70 | 29.95 to 30.16 | 0.44 | 0.02 | 0.192 | H 98% |
| 71 | 30.95 to 32.04 | 0.46 | 0.01 | 0.165 | H 95% |
| 72 | 31.27 to 32.49 | 0.45 | 0.02 | 0.159 | H 95% |
| 73 | 32.59 to 32.92 | 0.44 | 0.02 | 0.147 | H 99% |
| 74 | 32.79 to 33.23 | 0.46 | 0.03 | 0.144 | H 99% |
| 75 | 33.73 to 34.15 | 0.38 | 0.02 | 0.131 | H 99% |
| 76 | 34.16 to 34.72 | 0.39 | 0.01 | 0.126 | H 98% |
| 77 | 37.02 to 37.39 | 0.20 | 0.01 | 0.093 | H 96% |
| 78 | 37.23 to 37.91 | 0.21 | 0.03 | 0.091 | H 96% |
| 79 | 40.58 to 40.87 | 0.24 | 0.01 | 0.063 | H 100% |
| 80 | 40.98 to 41.52 | 0.25 | 0.02 | 0.060 | H 99% |
| 81 | 42.20 to 43.17 | 0.35 | 0.03 | 0.051 | H 99% |
| 82 | 42.37 to 43.68 | 0.38 | 0.05 | 0.049 | H 99% |
| 83 | 44.85 to 44.98 | 0.18 | 0.01 | 0.039 | H 100% |
| 84 | 45.34 to 45.47 | 0.20 | 0.01 | 0.037 | H 100% |
| 85 | 46.13 to 46.96 | 0.28 | 0.02 | 0.033 | H 97% |
| 86 | 46.90 to 47.49 | 0.32 | 0.06 | 0.030 | H 97% |
| 87 | 47.10 to 48.00 | 0.47 | 0.13 | 0.029 | H 98% |
| 88 | 47.31 to 48.46 | 0.59 | 0.12 | 0.028 | H 99% |
| 89 | 47.55 to 48.76 | 0.63 | 0.11 | 0.026 | H 99% |
| 90 | 48.40 to 49.29 | 0.48 | 0.12 | 0.025 | H 98% |
| 91 | 48.82 to 49.87 | 0.59 | 0.13 | 0.023 | H 99% |
| 92 | 49.52 to 50.66 | 0.56 | 0.03 | 0.021 | H 99% |
| 93 | 51.12 to 53.45 | 0.72 | 0.02 | 0.017 | H 99% |
| 94 | 51.34 to 53.68 | 0.73 | 0.03 | 0.016 | H 99% |
| 95 | 51.75 to 55.18 | 0.51 | 0.05 | 0.013 | H 99% |
| 96 | 54.48 to 55.61 | 0.49 | 0.03 | 0.012 | H 99% |
| 97 | 55.74 to 56.23 | 0.51 | 0.02 | 0.010 | H 99% |
| 98 | 56.11 to 56.81 | 0.51 | 0.03 | 0.010 | H 99% |
| 99 | 58.77 to 59.03 | 0.52 | 0.00 | 0.007 | H 99% |
| 100 | 58.90 to 59.32 | 0.51 | 0.01 | 0.007 | H 99% |
| 101 | 128.73 to 128.78 | −0.01 | 0.00 | 0.000 | H 100% |
| 102 | 128.81 to 128.85 | −0.01 | 0.00 | 0.000 | H 100% |

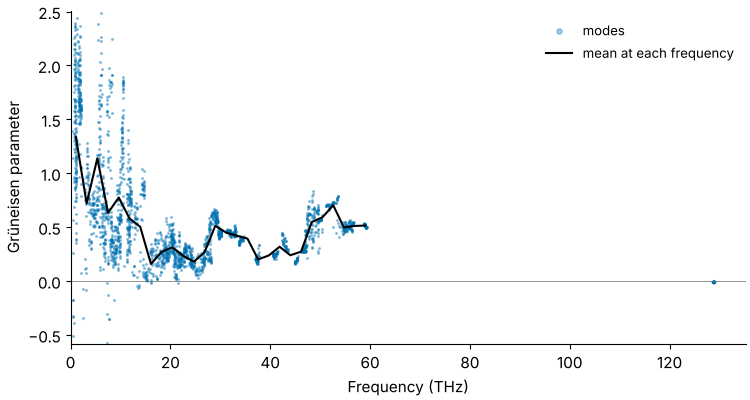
The volume Grüneisen parameters of 2,500 modes of F2 picked at random from the mesh, of which 28 lie outside the plot. A positive one softens as the crystal swells. Modes with a negative one hold 3.5% of the heat capacity at 300 K.

#### Expansion to first order

Warming at a fixed cell builds up a thermal pressure, positive in compression, whose slope with temperature is Σ c·γᵢ/V over the modes, where c is a mode's heat capacity. Letting the cell yield turns that into α = S·Σ c·γ/V. At 300 K, Cv = 1.4480 k per atom and V = 12.315 Å³ per atom, so Cv/V = 1.6233 MPa/K.

| Direction | γ, weighted by heat capacity | Thermal pressure's slope (MPa/K) | α (10⁻⁶/K) |
| --- | --- | --- | --- |
| xx | 0.625 | 1.015 | 7.25 |
| yy | 1.015 | 1.648 | 22.44 |
| zz | 0.742 | 1.204 | 39.91 |
| yz | −0.096 | −0.156 | −12.77 |
| xz | 0.000 | 0.000 | −0.08 |
| xy | 0.000 | 0.000 | 0.02 |

The first three add up to a volume coefficient of 69.6×10⁻⁶/K, and the shears are engineering strains. The tensor's principal values are 7.3, 20.4, 42.0×10⁻⁶/K. Zero-point motion alone swells the static cell by 3.28% in volume. The heat capacity at constant pressure adds T·V·α·C·α, which is 0.0253 k per atom at 300 K.

| T (K) | γ = αBV/Cv | α along a (10⁻⁶/K) | along b | along c | α volume | Volume over the static one (%) | Cp (J/(K mol of atoms)) |
| --- | --- | --- | --- | --- | --- | --- | --- |
| 30 | 1.283 | 1.94 | 5.03 | 10.67 | 21.13 | 3.303 | 2.254 |
| 40 | 1.307 | 2.38 | 5.76 | 14.02 | 26.31 | 3.327 | 2.757 |
| 50 | 1.301 | 2.65 | 6.38 | 16.65 | 30.48 | 3.355 | 3.210 |
| 75 | 1.240 | 3.19 | 8.04 | 21.64 | 39.10 | 3.443 | 4.328 |
| 100 | 1.163 | 3.74 | 10.06 | 25.00 | 45.91 | 3.549 | 5.426 |
| 125 | 1.093 | 4.27 | 12.17 | 27.26 | 51.24 | 3.671 | 6.458 |
| 150 | 1.030 | 4.74 | 14.16 | 28.80 | 55.43 | 3.804 | 7.421 |
| 200 | 0.928 | 5.60 | 17.56 | 30.66 | 61.62 | 4.098 | 9.187 |
| 250 | 0.850 | 6.43 | 20.26 | 31.71 | 66.07 | 4.418 | 10.790 |
| 300 | 0.790 | 7.25 | 22.45 | 32.41 | 69.60 | 4.757 | 12.249 |
| 350 | 0.745 | 8.06 | 24.27 | 32.96 | 72.56 | 5.113 | 13.578 |
| 400 | 0.711 | 8.84 | 25.81 | 33.41 | 75.14 | 5.482 | 14.783 |
| 450 | 0.684 | 9.59 | 27.12 | 33.81 | 77.40 | 5.864 | 15.872 |
| 500 | 0.662 | 10.29 | 28.26 | 34.16 | 79.41 | 6.256 | 16.852 |
| 600 | 0.632 | 11.54 | 30.08 | 34.73 | 82.78 | 7.067 | 18.522 |
| 700 | 0.611 | 12.58 | 31.46 | 35.17 | 85.41 | 7.909 | 19.865 |

Under 30 K the mesh is too coarse for the few modes that count. By 800 K the strain from warming has passed 1.7% in the mean or 3% in one direction, and a theory of first order gives no value.

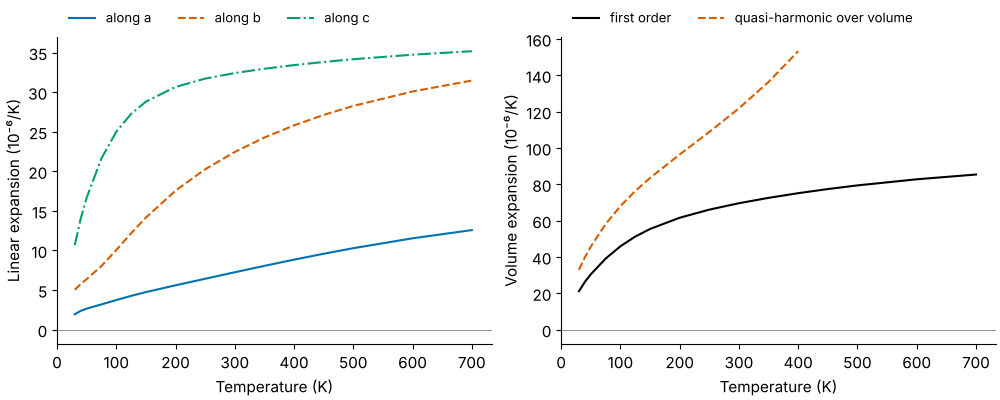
The coefficients of thermal expansion of F2, along the conventional cell's axes to first order (left) and of its volume (right). The first-order curves end before the strain from warming passes 1.7% in the mean or 3% in one direction. The quasi-harmonic curve ends where its least free energy leaves the volumes in the fit, or at 1,000 K.

#### The quasi-harmonic approximation over volume

At each of these volumes the cell's shape and the atoms were relaxed in the static potential, and the phonons were calculated again. Energies are in meV per atom, the static one being measured from the static minimum.

| Change (%) | Volume (Å³/atom) | Static energy | Static pressure (GPa) | Lowest mode (THz) | Mean (THz) | Phonons' free energy at 0 K | 300 K | 600 K | 900 K | In the fit |
| --- | --- | --- | --- | --- | --- | --- | --- | --- | --- | --- |
| −3.5 | 11.884 | 0.96 | 0.751 | 0.25 | 25.192 | 156.28 | 131.83 | 69.20 | −21.38 | yes |
| −2.0 | 12.069 | 0.30 | 0.402 | 0.25 | 25.059 | 155.45 | 130.57 | 67.32 | −23.96 | yes |
| −1.0 | 12.192 | 0.07 | 0.192 | 0.25 | 24.975 | 154.93 | 129.78 | 66.13 | −25.60 | yes |
| 0.0 | 12.315 | 0.00 | 0.000 | 0.24 | 24.898 | 154.45 | 129.09 | 65.11 | −26.99 | yes |
| 1.0 | 12.438 | 0.07 | −0.177 | 0.22 | 24.825 | 154.00 | 128.44 | 64.12 | −28.34 | yes |
| 2.0 | 12.562 | 0.27 | −0.337 | 0.23 | 24.757 | 153.58 | 127.79 | 63.14 | −29.69 | yes |
| 3.5 | 12.746 | 0.78 | −0.545 | 0.19 | 24.661 | 152.98 | 126.77 | 61.52 | −31.97 | yes |
| 5.0 | 12.931 | 1.51 | −0.709 | 0.18 | 24.584 | 152.51 | 125.91 | 60.10 | −33.97 | yes |
| 7.0 | 13.177 | 2.72 | −0.853 | 0.14 | 24.504 | 152.01 | 124.72 | 58.00 | −37.03 | yes |
| 9.5 | 13.485 | 4.44 | −0.921 | 0.16i | 24.447 | 151.66 | 123.19 | 55.09 | −41.32 | no |

Modes that are imaginary or under 0.1 THz are left out of the sums, and take their entropy with them. So the fit uses the longest run of volumes round the static one in which a real lowest mode keeps a third of its frequency, the share that is left out changes by under 0.05%, the cell relaxed, and the results lie on smooth curves.

The static energy is fitted by a third-order Birch–Murnaghan curve, which gives the calculated pressures within 0.03 GPa, and the phonons' free energy by a parabola, which misses it at 300 K by at most 0.064 meV per atom. Their sum F is least at the equilibrium volume. There B = V·∂²F/∂V², α = (∂s/∂V)/B with s the entropy, and Cp = Cv + T·V·B·α².

| T (K) | Volume (Å³/atom) | B (GPa) | α volume (10⁻⁶/K) | The same to first order | Cp (J/(K mol of atoms)) |
| --- | --- | --- | --- | --- | --- |
| 0 | 12.6867 | 17.9 | 0.0 | 0.0 | 0.000 |
| 50 | 12.7028 | 17.6 | 45.7 | 30.5 | 3.315 |
| 75 | 12.7193 | 17.3 | 58.1 | 39.1 | 4.461 |
| 100 | 12.7397 | 17.0 | 68.0 | 45.9 | 5.578 |
| 125 | 12.7627 | 16.6 | 76.3 | 51.2 | 6.625 |
| 150 | 12.7882 | 16.2 | 83.5 | 55.4 | 7.605 |
| 200 | 12.8457 | 15.4 | 96.4 | 61.6 | 9.416 |
| 250 | 12.9120 | 14.5 | 108.8 | 66.1 | 11.084 |
| 300 | 12.9867 | 13.5 | 121.9 | 69.6 | 12.634 |
| 350 | 13.0707 | 12.5 | 136.4 | 72.6 | 14.083 |
| 400 | 13.1655 | 11.4 | 153.3 | 75.1 | 15.446 |

By 450 K the least free energy has left the volumes in the fit, and no value is given.

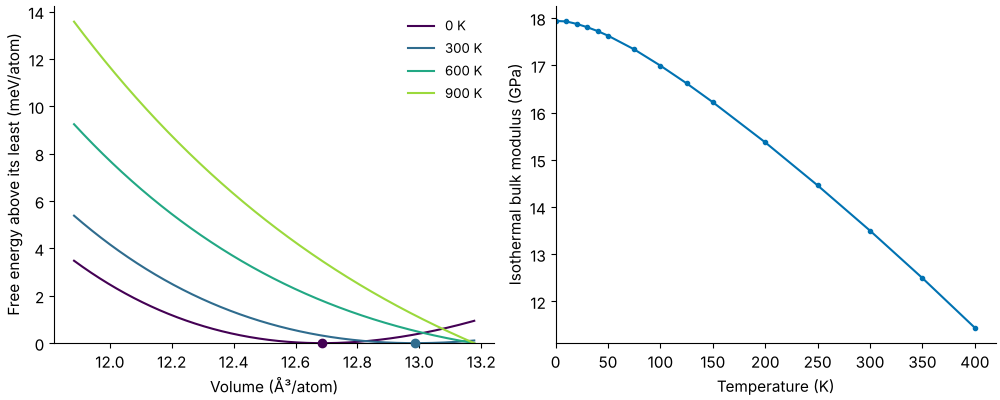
The fitted quasi-harmonic free energy of F2 against volume, each curve measured from its own lowest value, with a dot on each minimum that lies inside the range (left). The bulk modulus is the curvature at the minimum (right).

#### Error bars

The first-order calculation was repeated with a supercell of 1462 atoms, a mesh of 8×6×4 and strains of ±1.0%. Its lowest mode is 0.29 THz. At 300 K the two runs give the following.

| Run | α along a (10⁻⁶/K) | along b | along c | α volume | γ = αBV/Cv | Static B (GPa) | Cp (J/(K mol of atoms)) | Entropy (J/(K mol of atoms)) |
| --- | --- | --- | --- | --- | --- | --- | --- | --- |
| Main | 7.25 | 22.45 | 32.41 | 69.60 | 0.79 | 18.44 | 12.25 | 15.14 |
| Repeated | 7.30 | 22.34 | 32.97 | 71.66 | 0.82 | 18.50 | 12.27 | 15.14 |

The fit over volume was repeated without an outer volume.

| Fit | B (GPa) | α volume (10⁻⁶/K) |
| --- | --- | --- |
| All volumes | 13.50 | 121.86 |
| Without the smallest | 12.09 | 143.47 |

| Value | Source | Arithmetic | Change |
| --- | --- | --- | --- |
| Volume expansion, first order (10⁻⁶/K) | supercell, mesh and strain | 71.66 − 69.60 | 2.06 |
| Volume expansion, first order (10⁻⁶/K) | the two theories | 121.86 − 69.60 | 52.26 |
| Volume expansion, quasi-harmonic over volume (10⁻⁶/K) | the two theories | 69.60 − 121.86 | −52.26 |
| Volume expansion, quasi-harmonic over volume (10⁻⁶/K) | the fit's range | 143.47 − 121.86 | 21.61 |
| Grüneisen parameter, αBV/Cv | supercell, mesh and strain | 0.82 − 0.79 | 0.03 |
| Grüneisen parameter, αBV/Cv | the two theories | 52.26 × 0.0114, which is BV/Cv in 10⁶ K | 0.60 |
| Cp (J/(K mol of atoms)) | supercell, mesh and strain | 12.27 − 12.25 | 0.02 |
| Cp (J/(K mol of atoms)) | the expansion's bar | 2 × 52.30/69.60 × 0.21, which is Cp − Cv | 0.32 |
| Vibrational entropy (J/(K mol of atoms)) | supercell, mesh and strain | 15.14 − 15.14 | 0.00 |
| Static bulk modulus (GPa) | supercell, mesh and strain | 18.50 − 18.44 | 0.06 |
| Bulk modulus, quasi-harmonic over volume (GPa) | the fit's range | 12.09 − 13.50 | −1.41 |

A value's bar is the root of the sum of the squares of its changes, and at least one in the last place that is printed.

### The polymorph's values

| At 300 K | Value | Error bar | The bar covers |
| --- | --- | --- | --- |
| Volume expansion, first order (10⁻⁶/K) | 69.6 | ±52.3 | supercell, mesh and strain; the two theories |
| Volume expansion, quasi-harmonic over volume (10⁻⁶/K) | 121.9 | ±56.6 | the two theories; the fit's range |
| Grüneisen parameter, αBV/Cv | 0.79 | ±0.60 | supercell, mesh and strain; the two theories |
| Cp (J/(K mol of atoms)) | 12.25 | ±0.32 | supercell, mesh and strain; the expansion's bar |
| Vibrational entropy (J/(K mol of atoms)) | 15.14 | ±0.01 | supercell, mesh and strain |
| Static bulk modulus (GPa) | 18.4 | ±0.1 | supercell, mesh and strain |
| Bulk modulus, quasi-harmonic over volume (GPa) | 13.5 | ±1.4 | the fit's range |
| Cp (J/(g K)) | 0.488 | ±0.013 | supercell, mesh and strain; the expansion's bar |
| Debye temperature of the hot limit, from the mean square frequency (K) | 2080 | not calculated | nothing |

The linear expansion of F2 at 300 K, to first order and in 10⁻⁶/K, is:

| Run | Along a | Along b | Along c | Least principal value | Middle | Greatest |
| --- | --- | --- | --- | --- | --- | --- |
| Main | 7.3 | 22.4 | 32.4 | 7.3 | 20.4 | 42.0 |
| Repeated with other settings | 7.3 | 22.3 | 33.0 | 7.3 | 19.0 | 45.3 |

As a test, six supercells were drawn from the harmonic phonons' own distribution of displacements, with zero-point motion. This is the rms force that the harmonic constants miss in them, as a share of the whole, at the first of 100, 300 and 600 K where it passes 40%. The test's supercell is smaller than the phonons', and has harmonic constants of its own. A large share need not shift an element's mean frequency much.

| T (K) | All atoms of F2 | H | Al | Cs | Hg |
| --- | --- | --- | --- | --- | --- |
| 100 | 72% | 78% | 40% | 42% | 31% |

No bar covers anharmonicity beyond the quasi-harmonic level or the functional's error. Even at 100 K the two routes give 45.9 and 68.0 × 10⁻⁶/K for F2, so their difference may be partly numerical. In F2 72% of the rms force at 100 K isn't harmonic, so its values at that temperature and above are rough. No separate long-range electric term is added to the phonons, so the splitting of longitudinal from transverse optical modes is missing at Γ and rough near it. Values above room temperature assume that the phase survives.

## Thermal conductivity of the lattice of polymorph F2

The phonons here are calculated in the learned interatomic potential that was used for the structure search.

Phonons carry heat in two ways. Each mode travels as a particle until it is scattered, which gives κ = Σ c·v·v·τ/V from its heat capacity c, group velocity v and lifetime τ. Where branches lie closer together than their widths, heat also passes between them like a wave. That second part, the coherence, comes from the terms of the Green–Kubo formula that join two different branches at one wave vector, each weighted by a Lorentzian of their difference in frequency with the sum of their widths. It is negligible in simple crystals, but its share grows with temperature, and it can dominate in large or soft cells. Both need the modes' widths, and so the cubic part of the energy.

Polymorph F2's values are those of ordering F2-1 (P1, 34 atoms) alone. It stands for 97% of the weight at 300 K, which is its own and that of any other orderings that weren't calculated and are assigned to it. It is periodic, so disorder among the sites isn't included.

### Polymorph F2

The structure (34 atoms in the primitive cell) is at rest in the potential, and its harmonic constants come from a supercell of 3332 atoms.

#### How anharmonic it is

Six supercells were drawn at each temperature from the harmonic phonons' own distribution of displacements, with zero-point motion and without modes under 0.3 THz. The measure is the rms of the force that the harmonic constants miss, over the rms of the whole force. The test's supercell is smaller than the phonons', and has harmonic constants of its own. Perturbation theory is taken here to be rough where that passes 0.4.

| T (K) | All atoms | H | Al | Cs | Hg |
| --- | --- | --- | --- | --- | --- |
| 100 | 0.718 | 0.779 | 0.399 | 0.423 | 0.313 |
| 300 | 0.740 | 0.802 | 0.404 | 0.479 | 0.450 |
| 600 | 0.793 | 0.868 | 0.488 | 0.630 | 0.641 |

#### Third-order force constants

Each atom of the primitive cell was moved by ±0.03 Å along each axis, together with each atom within 4.74 Å of it, in a supercell of 170 atoms. That took 45,216 supercells. From the force F on a third atom, Φ = −[F(+,+) − F(+,−) − F(−,+) + F(−,−)]/(4h²), where h is the step. The constants were kept for the 24,346 ordered sets of three atoms, the first in the primitive cell, that all lie within that range of one another. They should not depend on the order of the three, and averaging over the orders changed them by 0.48%. They should also sum to zero over any one atom, since moving the whole crystal costs nothing. The cut-off breaks that rule slightly, and restoring it changed them by 0.48%.

#### Widths

A mode decays into two others, or merges with one, at a rate given by the golden rule, and its width is that rate over 2π. The sum runs over a mesh of 140 wave vectors, of which 44 are distinct, with tetrahedra for the conservation of energy. Natural isotopes add a width that doesn't depend on temperature. Widths here are full widths in THz, and a lifetime is τ = 1/(2π × width). These are the optical modes at Γ. The rule fails for a mode that is wider than its frequency, and overstates the isotopes' width in a flat branch. No separate long-range electric term is added to the phonons, so the splitting of longitudinal from transverse optical modes is missing at Γ and rough near it.

| Mode | THz | Width at 100 K | 300 K | 600 K | From isotopes | Lifetime at 300 K (ps) |
| --- | --- | --- | --- | --- | --- | --- |
| 4 | 0.71 | 0.0178 | 0.0598 | 0.1221 | 0.0000 | 2.66 |
| 5 | 0.86 | 0.0230 | 0.0735 | 0.1483 | 0.0000 | 2.17 |
| 6 | 0.92 | 0.0105 | 0.0333 | 0.0673 | 0.0002 | 4.76 |
| 7 | 1.08 | 0.0114 | 0.0394 | 0.0809 | 0.0001 | 4.03 |
| 8 | 1.30 | 0.0119 | 0.0379 | 0.0768 | 0.0000 | 4.20 |
| 9 | 1.45 | 0.0382 | 0.1157 | 0.2320 | 0.0000 | 1.37 |
| 10 | 1.63 | 0.0232 | 0.0740 | 0.1505 | 0.0000 | 2.15 |
| 11 | 1.64 | 0.0277 | 0.0884 | 0.1800 | 0.0000 | 1.80 |
| 12 | 1.90 | 0.0500 | 0.1577 | 0.3209 | 0.0000 | 1.01 |
| 13 | 2.01 | 0.0285 | 0.0940 | 0.1920 | 0.0000 | 1.69 |
| 14 | 2.03 | 0.0356 | 0.1110 | 0.2242 | 0.0000 | 1.43 |
| 15 | 3.18 | 0.0359 | 0.1157 | 0.2347 | 0.0000 | 1.38 |
| 16 | 4.17 | 0.0232 | 0.0959 | 0.2045 | 0.0000 | 1.66 |
| 17 | 4.76 | 0.0519 | 0.1692 | 0.3525 | 0.0000 | 0.941 |
| 18 | 5.52 | 0.5460 | 2.0866 | 4.3374 | 0.0035 | 0.0761 |
| 19 | 5.96 | 0.0326 | 0.1265 | 0.2737 | 0.0002 | 1.26 |
| 20 | 6.15 | 0.4744 | 1.5192 | 3.0939 | 0.0041 | 0.104 |
| 21 | 6.83 | 0.0417 | 0.1370 | 0.2971 | 0.0000 | 1.16 |
| 22 | 6.86 | 0.0245 | 0.1024 | 0.2500 | 0.0000 | 1.55 |
| 23 | 7.01 | 0.1150 | 0.4950 | 1.2321 | 0.0002 | 0.321 |
| 24 | 7.26 | 0.2038 | 0.8194 | 1.7531 | 0.0007 | 0.194 |
| 25 | 7.61 | 0.0321 | 0.1155 | 0.2843 | 0.0000 | 1.38 |
| 26 | 8.06 | 0.0250 | 0.0903 | 0.2157 | 0.0000 | 1.76 |
| 27 | 8.25 | 0.0330 | 0.1184 | 0.2705 | 0.0000 | 1.34 |
| 28 | 8.29 | 0.0862 | 0.3221 | 0.6981 | 0.0002 | 0.494 |
| 29 | 8.37 | 0.0158 | 0.0676 | 0.1683 | 0.0000 | 2.35 |
| 30 | 9.89 | 0.1504 | 0.4129 | 0.8578 | 0.0013 | 0.384 |
| 31 | 9.96 | 0.0199 | 0.0767 | 0.1935 | 0.0000 | 2.07 |
| 32 | 10.13 | 0.1872 | 0.5909 | 1.2368 | 0.0015 | 0.269 |
| 33 | 10.24 | 0.4429 | 1.2151 | 2.4216 | 0.0178 | 0.129 |
| 34 | 10.49 | 0.3317 | 0.9581 | 1.9457 | 0.0214 | 0.162 |
| 35 | 10.53 | 0.3678 | 1.0409 | 2.1103 | 0.0002 | 0.153 |
| 36 | 11.39 | 0.1787 | 0.5482 | 1.1419 | 0.0101 | 0.285 |
| 37 | 11.58 | 0.8653 | 2.2887 | 4.5535 | 0.0475 | 0.0681 |
| 38 | 11.70 | 0.1269 | 0.2930 | 0.5956 | 0.0003 | 0.543 |
| 39 | 12.14 | 0.6725 | 1.9581 | 3.9381 | 0.0214 | 0.0804 |
| 40 | 12.70 | 0.5536 | 1.5316 | 3.0629 | 0.0070 | 0.103 |
| 41 | 14.76 | 0.5078 | 1.1824 | 2.3047 | 0.0133 | 0.133 |
| 42 | 14.92 | 0.0972 | 0.3146 | 0.7633 | 0.0013 | 0.504 |
| 43 | 17.01 | 0.1551 | 0.4417 | 1.0209 | 0.0032 | 0.358 |
| 44 | 17.09 | 0.1445 | 0.4653 | 1.1160 | 0.0030 | 0.340 |
| 45 | 17.91 | 0.4261 | 1.0282 | 2.1725 | 0.0074 | 0.154 |
| 46 | 18.41 | 0.1237 | 0.3714 | 0.8718 | 0.0050 | 0.423 |
| 47 | 18.64 | 0.1562 | 0.4828 | 1.0586 | 0.0073 | 0.325 |
| 48 | 18.65 | 0.3307 | 0.9694 | 2.1425 | 0.0024 | 0.164 |
| 49 | 19.21 | 0.1945 | 0.5572 | 1.2111 | 0.0183 | 0.277 |
| 50 | 19.44 | 0.2955 | 0.8113 | 1.9276 | 0.0369 | 0.188 |
| 51 | 20.09 | 0.3961 | 0.9453 | 1.9195 | 0.0133 | 0.166 |
| 52 | 20.59 | 0.4499 | 1.1426 | 2.4680 | 0.0138 | 0.138 |
| 53 | 20.81 | 0.3041 | 0.6536 | 1.3658 | 0.0088 | 0.240 |
| 54 | 21.00 | 0.1699 | 0.5837 | 1.3188 | 0.0041 | 0.271 |
| 55 | 21.46 | 0.3213 | 0.8538 | 1.8636 | 0.0223 | 0.182 |
| 56 | 21.91 | 0.0717 | 0.2109 | 0.5072 | 0.0190 | 0.692 |
| 57 | 22.30 | 0.1043 | 0.3309 | 0.8277 | 0.0047 | 0.474 |
| 58 | 22.85 | 0.1539 | 0.3978 | 0.9488 | 0.0184 | 0.382 |
| 59 | 23.93 | 0.0919 | 0.2245 | 0.4984 | 0.0264 | 0.634 |
| 60 | 24.21 | 0.1221 | 0.3599 | 0.9891 | 0.0091 | 0.431 |
| 61 | 25.43 | 0.1865 | 0.3723 | 0.7844 | 0.0032 | 0.424 |
| 62 | 25.61 | 0.2951 | 0.6953 | 1.5527 | 0.0062 | 0.227 |
| 63 | 26.29 | 0.1307 | 0.3129 | 0.6941 | 0.0068 | 0.498 |
| 64 | 28.19 | 0.4590 | 0.8633 | 1.8856 | 0.0193 | 0.180 |
| 65 | 28.21 | 0.1753 | 0.3266 | 0.6701 | 0.0086 | 0.475 |
| 66 | 29.14 | 0.3509 | 0.6770 | 1.7128 | 0.0154 | 0.230 |
| 67 | 29.19 | 0.5650 | 0.8738 | 1.6557 | 0.0129 | 0.180 |
| 68 | 29.27 | 0.8976 | 1.3544 | 2.4209 | 0.0130 | 0.116 |
| 69 | 29.61 | 0.5936 | 0.9736 | 1.9956 | 0.0649 | 0.153 |
| 70 | 30.15 | 0.4137 | 0.6403 | 1.1960 | 0.2506 | 0.179 |
| 71 | 30.96 | 0.6713 | 1.0081 | 1.8361 | 0.0041 | 0.157 |
| 72 | 31.16 | 0.7657 | 1.1130 | 1.9797 | 0.0223 | 0.140 |
| 73 | 32.58 | 0.8152 | 1.2166 | 2.0935 | 0.0104 | 0.130 |
| 74 | 32.82 | 0.6547 | 0.9404 | 1.6060 | 0.1075 | 0.152 |
| 75 | 33.81 | 0.3429 | 0.5857 | 1.1112 | 0.1260 | 0.224 |
| 76 | 34.18 | 0.4922 | 0.6919 | 1.2063 | 0.0568 | 0.213 |
| 77 | 37.06 | 0.4171 | 0.9635 | 1.9992 | 0.4368 | 0.114 |
| 78 | 37.30 | 0.4642 | 1.0243 | 2.0978 | 0.5861 | 0.0988 |
| 79 | 40.58 | 0.9068 | 1.5930 | 3.0080 | 0.0279 | 0.0982 |
| 80 | 41.53 | 0.7227 | 1.4787 | 2.8818 | 0.0033 | 0.107 |
| 81 | 43.03 | 1.6713 | 2.9503 | 5.3203 | 0.1624 | 0.0511 |
| 82 | 43.35 | 1.4491 | 2.4800 | 4.4440 | 0.1052 | 0.0616 |
| 83 | 44.91 | 1.0436 | 1.3426 | 2.0584 | the rule fails | none |
| 84 | 45.44 | 1.3196 | 1.9948 | 3.2743 | 0.6055 | 0.0612 |
| 85 | 46.69 | 0.8803 | 1.2066 | 1.9454 | 0.2107 | 0.112 |
| 86 | 47.26 | 1.4978 | 2.0174 | 3.1891 | 0.2733 | 0.0695 |
| 87 | 47.76 | 2.1556 | 3.7085 | 6.8760 | 0.0842 | 0.0420 |
| 88 | 48.16 | 1.0666 | 1.5869 | 2.6645 | 0.0546 | 0.0970 |
| 89 | 48.44 | 1.0806 | 2.2814 | 4.5297 | 0.0806 | 0.0674 |
| 90 | 48.71 | 0.9764 | 1.9206 | 3.7037 | 0.0683 | 0.0800 |
| 91 | 49.87 | 1.5532 | 2.5991 | 4.6856 | 0.0301 | 0.0605 |
| 92 | 50.08 | 3.2504 | 4.6163 | 7.6478 | 0.0478 | 0.0341 |
| 93 | 51.17 | 3.2016 | 4.2445 | 6.6125 | 0.3675 | 0.0345 |
| 94 | 51.31 | 2.3349 | 4.6097 | 8.4935 | 0.0151 | 0.0344 |
| 95 | 51.37 | 1.7868 | 3.1900 | 5.9270 | 0.0897 | 0.0485 |
| 96 | 54.43 | 2.7411 | 4.0982 | 6.6406 | 0.0078 | 0.0388 |
| 97 | 56.22 | 3.2747 | 4.4650 | 6.8718 | 0.0470 | 0.0353 |
| 98 | 56.58 | 3.2267 | 4.4876 | 6.9892 | 0.0871 | 0.0348 |
| 99 | 58.81 | 2.6811 | 3.6228 | 5.5450 | 0.3585 | 0.0400 |
| 100 | 59.29 | 2.3895 | 3.0897 | 4.6078 | 0.0411 | 0.0508 |
| 101 | 128.73 | 0.0000 | 0.0000 | 0.0001 | the rule fails | none |
| 102 | 128.84 | 0.0000 | 0.0001 | 0.0001 | the rule fails | none |

Over the whole mesh at 300 K, with the branches numbered by frequency and the means weighted by heat capacity:

| Branch | Mean THz | Heat capacity (kJ/(m³ K)) | Mean speed (km/s) | Mean width (THz) | Particle conductivity (mW/(m K)) |
| --- | --- | --- | --- | --- | --- |
| 1 | 0.58 | 32.7 | 0.281 | 0.0664 | 13.9 |
| 2 | 0.70 | 32.7 | 0.295 | 0.0332 | 19.4 |
| 3 | 0.77 | 32.7 | 0.236 | 0.0412 | 6.7 |
| 4 | 0.89 | 32.9 | 0.215 | 0.0315 | 4.0 |
| 5 | 0.97 | 32.9 | 0.190 | 0.0385 | 2.1 |
| 6 | 1.07 | 32.9 | 0.277 | 0.0465 | 4.7 |
| 7 | 1.16 | 32.9 | 0.160 | 0.1279 | 0.9 |
| 8 | 1.41 | 32.8 | 0.446 | 0.1136 | 4.7 |
| 9 | 1.58 | 32.8 | 0.281 | 0.0967 | 2.1 |
| 10 | 1.73 | 32.8 | 0.269 | 0.0914 | 1.9 |
| 11 | 1.91 | 32.7 | 0.282 | 0.1055 | 1.9 |
| 12 | 1.97 | 32.7 | 0.217 | 0.1061 | 1.0 |
| 13 | 3.08 | 32.3 | 2.357 | 0.1748 | 75.0 |
| 14 | 3.49 | 32.1 | 2.910 | 0.1422 | 231.9 |
| 15 | 3.97 | 31.9 | 1.439 | 0.1815 | 33.5 |
| 16 | 4.60 | 31.5 | 3.329 | 0.3276 | 115.1 |
| 17 | 4.95 | 31.3 | 2.118 | 0.4361 | 79.6 |
| 18 | 5.53 | 30.9 | 1.221 | 0.8433 | 13.9 |
| 19 | 5.76 | 30.7 | 0.567 | 0.8067 | 2.2 |
| 20 | 6.03 | 30.5 | 0.616 | 1.0097 | 3.7 |
| 21 | 6.39 | 30.2 | 1.069 | 0.4944 | 8.5 |
| 22 | 6.57 | 30.1 | 1.015 | 0.3827 | 8.7 |
| 23 | 6.87 | 29.8 | 1.906 | 0.3403 | 34.2 |
| 24 | 7.11 | 29.6 | 1.684 | 0.3574 | 23.7 |
| 25 | 7.71 | 29.1 | 1.106 | 0.4017 | 12.5 |
| 26 | 8.05 | 28.8 | 1.350 | 0.2216 | 21.1 |
| 27 | 8.28 | 28.5 | 0.902 | 0.4204 | 10.6 |
| 28 | 8.94 | 27.9 | 1.903 | 0.1696 | 53.1 |
| 29 | 9.15 | 27.7 | 1.908 | 0.3058 | 41.6 |
| 30 | 9.57 | 27.2 | 0.885 | 0.9729 | 7.3 |
| 31 | 9.85 | 26.9 | 0.576 | 0.5069 | 2.6 |
| 32 | 10.00 | 26.8 | 0.694 | 0.5763 | 2.6 |
| 33 | 10.30 | 26.4 | 0.265 | 1.4095 | 0.2 |
| 34 | 10.47 | 26.2 | 0.156 | 1.5064 | 0.0 |
| 35 | 11.15 | 25.5 | 1.043 | 1.5014 | 4.2 |
| 36 | 11.52 | 25.0 | 0.586 | 0.9728 | 1.1 |
| 37 | 11.66 | 24.9 | 0.345 | 1.3537 | 0.5 |
| 38 | 11.88 | 24.6 | 0.370 | 1.0732 | 0.5 |
| 39 | 12.56 | 23.8 | 1.380 | 1.7506 | 6.1 |
| 40 | 13.11 | 23.1 | 2.345 | 1.4596 | 12.6 |
| 41 | 14.00 | 22.0 | 2.633 | 0.9758 | 26.8 |
| 42 | 14.83 | 21.0 | 2.063 | 0.7091 | 17.9 |
| 43 | 16.34 | 19.2 | 2.604 | 0.4764 | 21.2 |
| 44 | 16.79 | 18.6 | 2.746 | 0.5896 | 15.0 |
| 45 | 17.86 | 17.4 | 1.577 | 0.7274 | 4.1 |
| 46 | 18.41 | 16.8 | 1.085 | 0.6229 | 2.6 |
| 47 | 19.05 | 16.0 | 0.672 | 0.5974 | 1.0 |
| 48 | 19.31 | 15.7 | 0.756 | 0.7513 | 1.0 |
| 49 | 19.66 | 15.3 | 1.158 | 0.7593 | 1.8 |
| 50 | 19.96 | 15.0 | 0.976 | 0.8960 | 1.3 |
| 51 | 20.28 | 14.7 | 0.905 | 0.8190 | 1.2 |
| 52 | 20.54 | 14.4 | 0.718 | 0.8825 | 0.6 |
| 53 | 20.90 | 14.0 | 1.114 | 0.7310 | 1.8 |
| 54 | 21.20 | 13.7 | 1.122 | 0.8508 | 1.2 |
| 55 | 21.79 | 13.1 | 0.998 | 0.5364 | 2.6 |
| 56 | 22.06 | 12.8 | 1.558 | 0.5404 | 6.3 |
| 57 | 22.87 | 12.0 | 1.438 | 0.4954 | 7.3 |
| 58 | 23.16 | 11.7 | 1.676 | 0.4844 | 7.3 |
| 59 | 24.09 | 10.8 | 1.500 | 0.3415 | 6.5 |
| 60 | 24.41 | 10.5 | 2.116 | 0.3421 | 11.5 |
| 61 | 25.85 | 9.3 | 2.773 | 0.3737 | 15.3 |
| 62 | 26.20 | 9.0 | 2.120 | 0.4248 | 9.2 |
| 63 | 27.01 | 8.4 | 1.798 | 0.4232 | 5.8 |
| 64 | 27.74 | 7.9 | 1.255 | 0.4386 | 1.8 |
| 65 | 28.05 | 7.6 | 1.008 | 0.6997 | 0.7 |
| 66 | 28.44 | 7.4 | 1.504 | 0.7802 | 1.4 |
| 67 | 29.06 | 7.0 | 0.412 | 1.0709 | 0.1 |
| 68 | 29.35 | 6.8 | 0.400 | 0.8652 | 0.1 |
| 69 | 29.70 | 6.5 | 0.375 | 0.7413 | 0.1 |
| 70 | 30.07 | 6.3 | 0.264 | 0.8093 | 0.0 |
| 71 | 31.57 | 5.5 | 1.171 | 0.9752 | 0.5 |
| 72 | 31.97 | 5.2 | 0.964 | 1.0597 | 0.4 |
| 73 | 32.74 | 4.9 | 0.393 | 0.8371 | 0.1 |
| 74 | 32.97 | 4.7 | 0.524 | 0.8420 | 0.1 |
| 75 | 33.93 | 4.3 | 0.475 | 0.9043 | 0.1 |
| 76 | 34.31 | 4.1 | 0.564 | 0.9496 | 0.1 |
| 77 | 37.14 | 3.1 | 0.346 | 1.4957 | 0.0 |
| 78 | 37.40 | 3.0 | 0.690 | 1.3070 | 0.1 |
| 79 | 40.68 | 2.1 | 0.313 | 2.0034 | 0.0 |
| 80 | 41.18 | 2.0 | 0.597 | 1.9758 | 0.0 |
| 81 | 42.63 | 1.7 | 1.049 | 1.9845 | 0.1 |
| 82 | 42.87 | 1.6 | 1.346 | 2.5845 | 0.1 |
| 83 | 44.92 | 1.3 | 0.133 | the rule fails | 0.0 |
| 84 | 45.39 | 1.2 | 0.151 | 2.8318 | 0.0 |
| 85 | 46.46 | 1.1 | 0.876 | 1.4546 | 0.0 |
| 86 | 47.13 | 1.0 | 0.571 | 2.0026 | 0.0 |
| 87 | 47.47 | 1.0 | 0.982 | 2.3284 | 0.0 |
| 88 | 47.79 | 0.9 | 1.273 | 2.3890 | 0.1 |
| 89 | 48.27 | 0.9 | 1.320 | 2.3739 | 0.0 |
| 90 | 48.79 | 0.8 | 1.087 | 2.8757 | 0.0 |
| 91 | 49.40 | 0.8 | 1.148 | 3.8981 | 0.0 |
| 92 | 50.00 | 0.7 | 1.436 | 4.5171 | 0.0 |
| 93 | 52.01 | 0.6 | 2.833 | 3.2951 | 0.1 |
| 94 | 52.38 | 0.5 | 2.789 | 2.9683 | 0.1 |
| 95 | 54.14 | 0.4 | 3.845 | 2.7377 | 0.2 |
| 96 | 55.10 | 0.4 | 1.667 | 3.1133 | 0.0 |
| 97 | 55.94 | 0.3 | 0.968 | 4.4159 | 0.0 |
| 98 | 56.41 | 0.3 | 0.960 | 4.1716 | 0.0 |
| 99 | 58.88 | 0.2 | 0.399 | 3.5402 | 0.0 |
| 100 | 59.10 | 0.2 | 0.501 | 3.3513 | 0.0 |
| 101 | 128.75 | 0.0 | 0.047 | the rule fails | 0.0 |
| 102 | 128.83 | 0.0 | 0.045 | the rule fails | 0.0 |

The heat capacity comes to 1.62 MJ/(m³ K), and the last column to 1.05 W/(m K). The mean mode moves at 1.08 km/s and has a width of 0.56 THz, against a mean spacing between branches of 128.85/102 = 1.3 THz. Weighted by the particle conductivity, the median speed is 3.77 km/s, the median lifetime 1.1 ps and the median mean free path 3.2 nm.

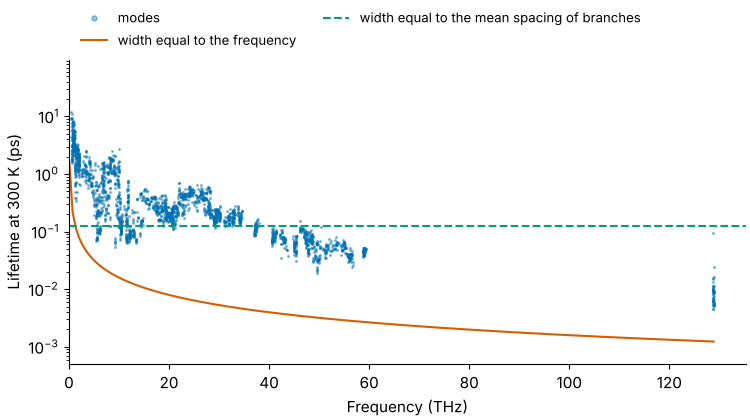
The lifetimes at 300 K of 2,500 modes of F2, picked at random from the mesh's distinct wave vectors. Modes below the dashed line overlap their neighbours, as do some above it where branches crowd. Below the solid line a mode would hardly oscillate, and none of those drawn lies there. The short lifetimes in flat branches from 44.9 THz up are probably artefacts of the rule for isotopes, which fails there.

#### The conductivity

Conductivities are in W/(m K). x, y and z are the Cartesian axes in which the conventional cell's unit vectors are a = (−1.000, 0.000, −0.001), b = (0.000, −1.000, 0.001), c = (0.286, 0.288, 0.914).

| T (K) | xx | yy | zz | yz | xz | xy | Mean as particles | Mean between branches | Mean in total | Width ÷ frequency, capped at 100%, mean by heat capacity |
| --- | --- | --- | --- | --- | --- | --- | --- | --- | --- | --- |
| 50 | 4.045 | 2.175 | 0.420 | 0.024 | 0.004 | 0.000 | 2.185 | 0.029 | 2.213 | 0.9% |
| 100 | 4.204 | 2.098 | 0.230 | 0.029 | 0.005 | 0.000 | 2.063 | 0.114 | 2.177 | 2.1% |
| 150 | 3.656 | 1.809 | 0.197 | 0.038 | 0.004 | 0.000 | 1.683 | 0.204 | 1.887 | 3.3% |
| 200 | 3.229 | 1.611 | 0.205 | 0.047 | 0.004 | 0.000 | 1.402 | 0.280 | 1.682 | 4.5% |
| 300 | 2.681 | 1.401 | 0.258 | 0.060 | 0.003 | 0.000 | 1.046 | 0.401 | 1.447 | 6.4% |
| 400 | 2.352 | 1.299 | 0.321 | 0.067 | 0.002 | 0.000 | 0.828 | 0.496 | 1.324 | 8.1% |
| 500 | 2.137 | 1.244 | 0.383 | 0.072 | 0.002 | 0.000 | 0.681 | 0.574 | 1.255 | 9.8% |
| 600 | 1.987 | 1.213 | 0.441 | 0.075 | 0.002 | 0.000 | 0.577 | 0.637 | 1.213 | 11.5% |
| 750 | 1.828 | 1.186 | 0.517 | 0.080 | 0.002 | 0.000 | 0.468 | 0.709 | 1.177 | 14.1% |
| 900 | 1.714 | 1.169 | 0.581 | 0.084 | 0.001 | 0.000 | 0.393 | 0.762 | 1.155 | 16.6% |

At 300 K the principal values are 0.255, 1.40 and 2.68, and the terms between branches give 28% of the mean. From 300 to 600 K the mean goes as T to the power −0.25, where particles with a classical heat capacity would give −1. The value at 50 K hangs on few modes, and is the least sure.

With the heat capacity C, the mean conductivity gives the diffusivity κ/C, which sets how fast a change of temperature spreads, and the effusivity √(κC), which sets how much heat a surface takes up.

| T (K) | κ (W/(m K)) | C (MJ/(m³ K)) | Diffusivity (mm²/s) | Effusivity (W √s/(m² K)) |
| --- | --- | --- | --- | --- |
| 100 | 2.18 | 0.727 | 3.00 | 1260 |
| 300 | 1.45 | 1.62 | 0.892 | 1530 |
| 600 | 1.21 | 2.42 | 0.502 | 1710 |

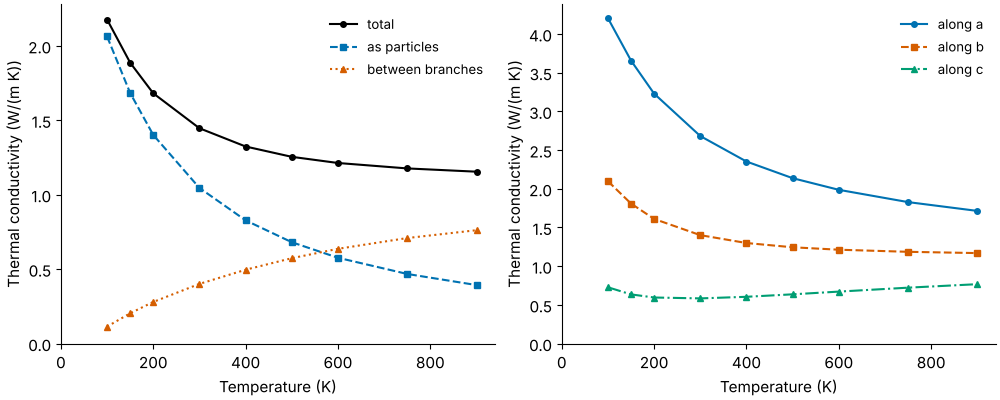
The lattice's thermal conductivity of F2, from the first run (on a mesh, with Lorentzian lines), as the mean over directions with its two parts (left), and in total along the conventional cell's axes (right).

#### Which phonons carry it

| Frequency (THz) | Particle conductivity at 300 K (mW/(m K)) |
| --- | --- |
| 0.00 to 6.44 | 621.8 |
| 6.44 to 12.89 | 236.4 |
| 12.89 to 19.33 | 101.3 |
| 19.33 to 25.77 | 60.1 |
| 25.77 to 32.22 | 24.8 |
| 32.22 to 38.66 | 0.6 |
| 38.66 to 45.10 | 0.2 |
| 45.10 to 51.54 | 0.3 |
| 51.54 to 57.99 | 0.5 |
| 57.99 to 64.43 | 0.0 |
| 64.43 to 70.87 | 0.0 |
| 70.87 to 77.32 | 0.0 |
| 77.32 to 83.76 | 0.0 |
| 83.76 to 90.20 | 0.0 |
| 90.20 to 96.65 | 0.0 |
| 96.65 to 103.09 | 0.0 |
| 103.09 to 109.53 | 0.0 |
| 109.53 to 115.97 | 0.0 |
| 115.97 to 122.42 | 0.0 |
| 122.42 to 128.86 | 0.0 |

| Mean free path up to (nm) | Share of the particle conductivity |
| --- | --- |
| 0.12 | 0.3% |
| 0.24 | 1.1% |
| 0.48 | 4.0% |
| 0.96 | 10.8% |
| 1.9 | 28.7% |
| 3.9 | 57.1% |
| 7.7 | 78.6% |
| 15 | 98.8% |

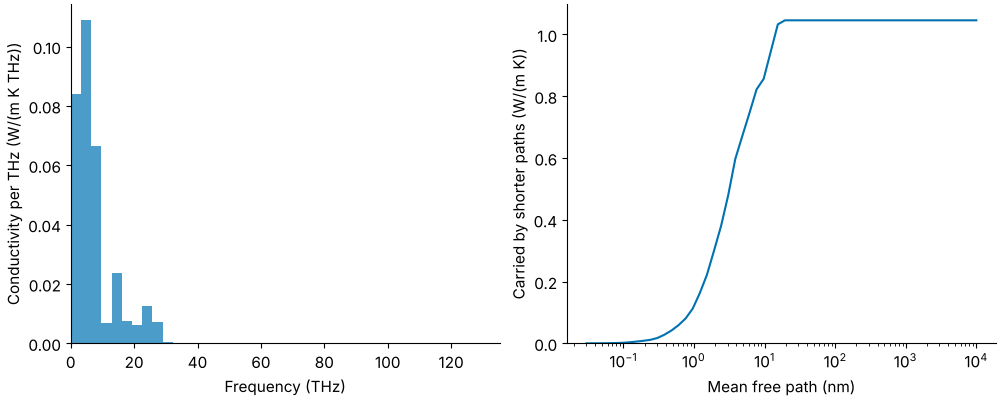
Which phonons of F2 carry the particle part of the conductivity at 300 K, by frequency (left) and accumulated over mean free path (right). Half of it comes from under 4.7 THz, and half from paths shorter than 3.2 nm.

Walls a distance L apart add a rate of about v/L to each mode. This is the mean conductivity with them, taking the terms between branches as unchanged, beside that of an isotopically pure crystal.

| T (K) | Large crystal | L = 10 nm | L = 30 nm | L = 100 nm | L = 1,000 nm | No isotopes |
| --- | --- | --- | --- | --- | --- | --- |
| 100 | 2.18 | 0.932 | 1.41 | 1.84 | 2.13 | 2.18 |
| 300 | 1.45 | 1.15 | 1.31 | 1.40 | 1.44 | 1.45 |
| 600 | 1.21 | 1.13 | 1.18 | 1.20 | 1.21 | 1.22 |

#### Convergence

At 300 K, as means over directions in W/(m K):

| Run | Wave vectors | Range of the constants (Å) | As particles | Between branches | Total |
| --- | --- | --- | --- | --- | --- |
| Main | 140 | 4.74 | 1.046 | 0.401 | 1.447 |
| Coarser mesh | 80 | 4.74 | 1.137 | 0.429 | 1.566 |
| Coarser mesh and shorter range | 80 | 3.89 | 1.045 | 0.427 | 1.472 |

The runs' differences give an error bar on the mean at 300 K. Where the finer mesh gives more, what a mesh misses is taken to go as its spacing.

| Source | Arithmetic | Change (W/(m K)) |
| --- | --- | --- |
| Mesh | 1.566 − 1.447 | 0.119 |
| Range of the constants | 1.472 − 1.566 | −0.094 |

The root of the sum of their squares is 0.152 W/(m K).

A finite mesh misses the longest sound waves, and relaxation times treat collisions that keep the crystal momentum as if they resisted the flow. Both tend to make the value too low, and leaving out four-phonon scattering and defects makes it too high.

### The polymorph's values

At 300 K the mean is 1.45 ± 0.15 W/(m K). That bar is the mean's alone, and covers the mesh and the range of the third-order constants, but those constants weren't tested against DFT for F2. It doesn't cover the harmonic supercell's size, four-phonon scattering, the shift of frequencies with temperature or defects, which may matter more.

At 300 K F2 conducts 2.68, 1.40 and 0.584 W/(m K) along its conventional axes a, b and c. Half of its particle part comes from mean free paths under 3.2 nm, and grains of 30 nm would bring the mean down to 1.31 W/(m K).

In F2 72% of the rms force at 100 K isn't harmonic, so its values at that temperature and above are rough. No separate long-range electric term is added to the phonons, so the splitting of longitudinal from transverse optical modes is missing at Γ and rough near it. The values are for a perfect crystal, and assume that the phase survives at each temperature.



Further known sources of error: the mesh of k-points or wave vectors.

## Powder patterns and thermal motion of polymorph F2

DFT here is VASP in r²SCAN+rVV10.

The phonons here are calculated in the learned interatomic potential that was used for the structure search.

A powder pattern is how a laboratory would recognise the phase. The lines' places follow from the cell by Bragg's law, λ = 2d sin θ, and their strengths from the structure factor F = Σ f·exp(−2π² g·U·g)·exp(2πi g·r), summed over the atoms. Here g is the reciprocal vector of length 1/d, r an atom's place, U its tensor of mean square displacements, and f its scattering strength. For X-rays f starts at the atomic number and falls with sin θ/λ, and for neutrons it's a fixed length, which doesn't grow with the atomic number. Both come from standard tables for neutral, natural atoms. The wavelength is set to λ = 1.5406 Å (copper Kα₁) throughout.

Polymorph F2's values are those of ordering F2-1 (P1, 34 atoms) alone. It stands for 97% of the weight at 300 K, which is its own and that of any other orderings that weren't calculated and are assigned to it. It is periodic, so disorder among the sites isn't included.

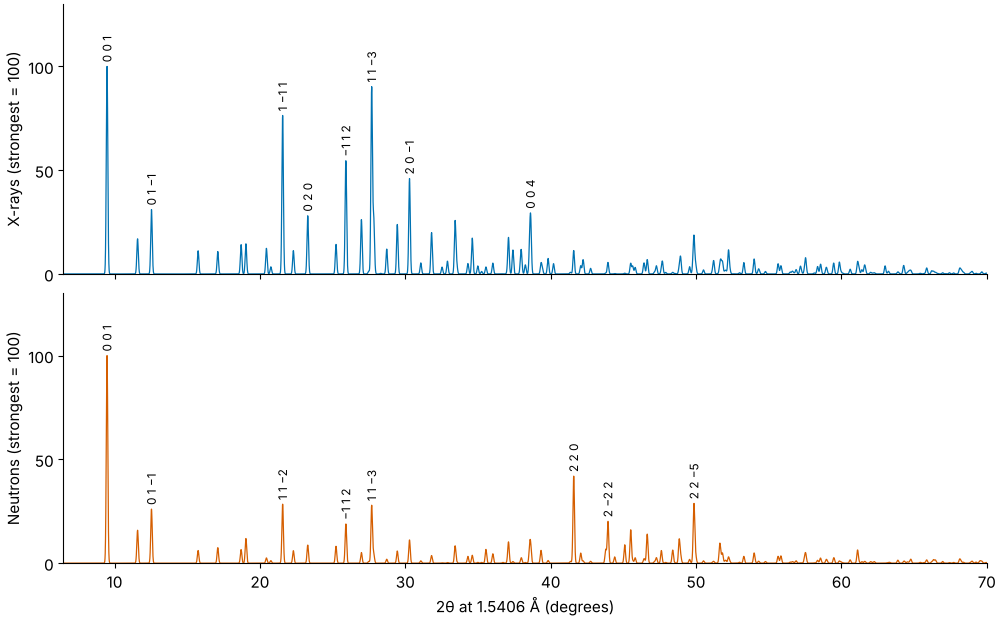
The calculated powder pattern of F2, for X-rays (top) and neutrons (bottom). Lines are given a full width of 0.12°, and some strong peaks are labelled, in the conventional cell of F2, by the reflection that adds the most at their top.

### Polymorph F2

DFT's static cell, in P1, has a = 5.818, b = 7.858 and c = 10.076 Å, with α = 107.1°, β = 106.7° and γ = 90.0°. The thermal strain comes from the learned potential's phonons in twelve strained cells. To first order it is the elastic compliance times Σ E·γ/V, where E is a mode's energy with its zero-point part, γ its Grüneisen tensor and V the volume. At 300 K that gives 1.35%, 1.98% and 1.38% along a, b and c. The cell then has a = 5.897, b = 8.014 and c = 10.215 Å, with α = 107.0°, β = 106.7° and γ = 90.0°, which is 4.8% larger in volume. The fractional coordinates are left as DFT's.

#### Thermal motion

An atom of mass m has U = Σ E·e·e*/(m·ω²), averaged over the mesh's wave vectors and summed over the branches, where E is a mode's energy with its zero-point part and e the atom's part of its eigenvector. These come from the learned potential's harmonic phonons, on a mesh of 10×8×6. A finite mesh misses a little of the longest waves' motion. At 300 K the distinct sites have the following, in Å², with B = 8π²U for the mean.

| Element and Wyckoff letter | x | y | z | Least U | Middle | Greatest | Mean U | B |
| --- | --- | --- | --- | --- | --- | --- | --- | --- |
| H a | 0.2374 | 0.3652 | 0.1381 | 0.0233 | 0.0349 | 0.0388 | 0.0324 | 2.56 |
| H a | 0.8917 | 0.6271 | 0.0478 | 0.0530 | 0.0693 | 0.2202 | 0.1142 | 9.01 |
| H a | 0.6398 | 0.8325 | 0.5407 | 0.0161 | 0.0256 | 0.0428 | 0.0282 | 2.22 |
| H a | 0.9928 | 0.5784 | 0.0805 | 0.0576 | 0.0908 | 0.0939 | 0.0808 | 6.38 |
| H a | 0.3454 | 0.2495 | 0.3549 | 0.0194 | 0.0255 | 0.0313 | 0.0254 | 2.00 |
| H a | 0.4225 | 0.5337 | 0.5093 | 0.0196 | 0.0254 | 0.0315 | 0.0255 | 2.01 |
| H a | 0.0323 | 0.4540 | 0.3255 | 0.0164 | 0.0264 | 0.0425 | 0.0284 | 2.24 |
| H a | 0.3259 | 0.6756 | 0.3152 | 0.0182 | 0.0312 | 0.0355 | 0.0283 | 2.23 |
| H a | 0.6293 | 0.4538 | 0.3254 | 0.0164 | 0.0263 | 0.0425 | 0.0284 | 2.24 |
| H a | 0.4440 | 0.1103 | 0.5529 | 0.0184 | 0.0325 | 0.0385 | 0.0298 | 2.35 |
| H a | 0.2363 | 0.8323 | 0.5405 | 0.0161 | 0.0256 | 0.0429 | 0.0282 | 2.23 |
| H a | 0.5308 | 0.4054 | 0.7266 | 0.0239 | 0.0373 | 0.0411 | 0.0341 | 2.69 |
| H a | 0.7396 | 0.8907 | 0.1428 | 0.0222 | 0.0343 | 0.0385 | 0.0317 | 2.50 |
| H a | 0.4258 | 0.5786 | 0.0802 | 0.0576 | 0.0909 | 0.0937 | 0.0808 | 6.38 |
| H a | 0.1378 | 0.3361 | 0.5378 | 0.0165 | 0.0250 | 0.0416 | 0.0277 | 2.19 |
| H a | 0.7354 | 0.3360 | 0.5378 | 0.0164 | 0.0250 | 0.0416 | 0.0277 | 2.19 |
| H a | 0.8468 | 0.7532 | 0.3580 | 0.0193 | 0.0252 | 0.0305 | 0.0250 | 1.98 |
| H a | 0.9244 | 0.0365 | 0.5131 | 0.0201 | 0.0241 | 0.0312 | 0.0251 | 1.98 |
| H a | 0.5335 | 0.9529 | 0.3305 | 0.0159 | 0.0244 | 0.0406 | 0.0270 | 2.13 |
| H a | 0.8276 | 0.1782 | 0.3189 | 0.0180 | 0.0328 | 0.0399 | 0.0302 | 2.39 |
| H a | 0.1329 | 0.9526 | 0.3305 | 0.0159 | 0.0244 | 0.0406 | 0.0270 | 2.13 |
| H a | 0.9446 | 0.6104 | 0.5540 | 0.0188 | 0.0323 | 0.0366 | 0.0293 | 2.31 |
| H a | 0.4873 | 0.6251 | 0.0426 | 0.0530 | 0.0693 | 0.2208 | 0.1144 | 9.03 |
| H a | 0.0320 | 0.9184 | 0.7291 | 0.0230 | 0.0398 | 0.0408 | 0.0345 | 2.73 |
| Al a | 0.3272 | 0.4564 | 0.3184 | 0.0100 | 0.0101 | 0.0142 | 0.0115 | 0.90 |
| Al a | 0.8829 | 0.3959 | 0.4300 | 0.0080 | 0.0098 | 0.0171 | 0.0116 | 0.92 |
| Al a | 0.9426 | 0.8292 | 0.5496 | 0.0098 | 0.0105 | 0.0146 | 0.0116 | 0.92 |
| Al a | 0.8289 | 0.9572 | 0.3220 | 0.0090 | 0.0102 | 0.0140 | 0.0110 | 0.87 |
| Al a | 0.3867 | 0.8924 | 0.4375 | 0.0077 | 0.0096 | 0.0158 | 0.0110 | 0.87 |
| Al a | 0.4410 | 0.3296 | 0.5465 | 0.0097 | 0.0107 | 0.0151 | 0.0118 | 0.93 |
| Cs a | 0.1964 | 0.9545 | 0.0577 | 0.0211 | 0.0237 | 0.0278 | 0.0242 | 1.91 |
| Cs a | 0.0684 | 0.3208 | 0.8026 | 0.0191 | 0.0332 | 0.0432 | 0.0318 | 2.51 |
| Hg a | 0.6794 | 0.2295 | 0.0239 | 0.0312 | 0.0381 | 0.0691 | 0.0461 | 3.64 |
| Hg a | 0.5656 | 0.7870 | 0.7983 | 0.0280 | 0.0538 | 0.0612 | 0.0477 | 3.76 |

| T (K) | Mean U of H | Mean U of Al | Mean U of Cs | Mean U of Hg |
| --- | --- | --- | --- | --- |
| 0 | 0.0240 | 0.0030 | 0.0027 | 0.0029 |
| 100 | 0.0268 | 0.0049 | 0.0096 | 0.0158 |
| 200 | 0.0327 | 0.0080 | 0.0188 | 0.0313 |
| 300 | 0.0402 | 0.0114 | 0.0280 | 0.0469 |
| 400 | 0.0485 | 0.0150 | 0.0373 | 0.0625 |
| 600 | 0.0664 | 0.0221 | 0.0559 | 0.0937 |
| 900 | 0.0948 | 0.0330 | 0.0838 | 0.1405 |

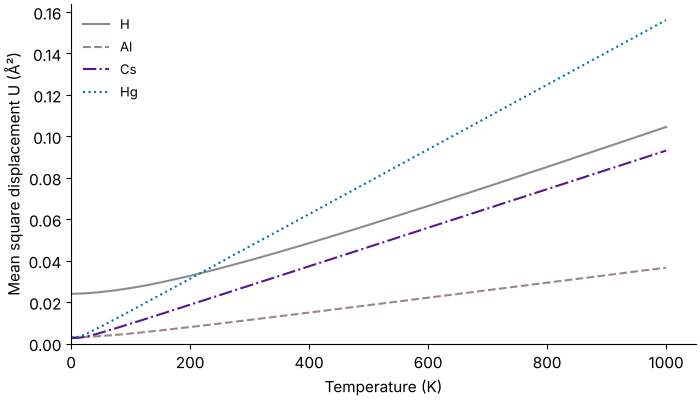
The harmonic mean square displacement along one direction in F2, averaged over directions and over each element's atoms. What remains at 0 K is zero-point motion.

#### The strongest X-ray line, worked through

For 0 0 1, d = 9.3162 Å, so 2θ = 9.49° and sin θ/λ = 0.0537 per Å. Each element's sum is over its atoms in the calculated cell of 34, and holds their phases and thermal factors.

| Element | f (electrons) | Sum, real part | Imaginary part |
| --- | --- | --- | --- |
| H | 0.95 | −7.088 | 6.160 |
| Al | 12.37 | −4.576 | 2.015 |
| Cs | 53.35 | 1.253 | −0.589 |
| Hg | 78.74 | 1.271 | −0.801 |

Adding f times each sum gives |F| = 121.6 electrons. The line's strength is |F|² times the number of equivalent reflections, 2, times the Lorentz and polarisation factor (1 + cos²2θ)/(sin²θ·cos θ) = 289.6. Neutrons have the same form without the factor 1 + cos²2θ.

#### Lines

From 2θ = 3.1° to 70°, 187 distinct reflections reach 1% of the strongest for X-rays or for neutrons. These are the 150 strongest. Reflections that overlap are listed apart.

| h k l | d (Å) | 2θ (°) | Equivalents | X-ray F (electrons) | X-ray strength (strongest = 100) | Neutron F (fm) | Neutron strength (strongest = 100) |
| --- | --- | --- | --- | --- | --- | --- | --- |
| 0 0 1 | 9.3162 | 9.49 | 2 | 121.6 | 100.0 | 44.7 | 100.0 |
| 0 1 0 | 7.6324 | 11.58 | 2 | 61.2 | 16.9 | 21.7 | 15.8 |
| 0 1 −1 | 7.0520 | 12.54 | 2 | 89.9 | 31.1 | 30.1 | 26.1 |
| 1 0 0 | 5.6231 | 15.75 | 2 | 48.0 | 5.6 | 12.9 | 3.1 |
| 1 0 −1 | 5.6208 | 15.75 | 2 | 48.2 | 5.6 | 12.9 | 3.0 |
| 0 1 1 | 5.1800 | 17.10 | 2 | 72.7 | 10.8 | 21.9 | 7.5 |
| 1 −1 0 | 4.7399 | 18.71 | 2 | 64.9 | 7.2 | 15.9 | 3.3 |
| 1 1 −1 | 4.7394 | 18.71 | 2 | 64.1 | 7.0 | 15.7 | 3.2 |
| 0 0 2 | 4.6581 | 19.04 | 2 | 46.2 | 3.5 | 16.5 | 3.5 |
| 0 1 −2 | 4.6577 | 19.04 | 2 | 82.0 | 11.0 | 25.8 | 8.4 |
| 1 1 0 | 4.3407 | 20.44 | 2 | 66.6 | 6.3 | 10.9 | 1.3 |
| −1 1 1 | 4.3390 | 20.45 | 2 | 65.7 | 6.1 | 10.6 | 1.2 |
| 1 0 1 | 4.2778 | 20.75 | 2 | 35.3 | 1.7 | 7.5 | 0.6 |
| 1 0 −2 | 4.2749 | 20.76 | 2 | 35.8 | 1.8 | 7.6 | 0.6 |
| 1 −1 1 | 4.1187 | 21.56 | 2 | 174.4 | 38.6 | 37.9 | 14.3 |
| 1 1 −2 | 4.1166 | 21.57 | 2 | 173.8 | 38.3 | 38.0 | 14.3 |
| 0 2 −1 | 3.9832 | 22.30 | 2 | 97.5 | 11.2 | 25.4 | 6.0 |
| 0 2 0 | 3.8162 | 23.29 | 2 | 161.2 | 28.0 | 31.9 | 8.7 |
| 0 1 2 | 3.5264 | 25.23 | 2 | 109.1 | 10.9 | 31.0 | 7.0 |
| 0 2 −2 | 3.5260 | 25.24 | 2 | 60.7 | 3.4 | 12.1 | 1.1 |
| 1 1 1 | 3.4366 | 25.91 | 2 | 179.0 | 27.7 | 37.0 | 9.6 |
| −1 1 2 | 3.4347 | 25.92 | 2 | 178.7 | 27.5 | 37.0 | 9.5 |
| 1 2 −1 | 3.3019 | 26.98 | 2 | 128.9 | 13.2 | 20.0 | 2.6 |
| 1 −2 0 | 3.3018 | 26.98 | 2 | 128.3 | 13.0 | 19.8 | 2.5 |
| 1 −1 2 | 3.2202 | 27.68 | 2 | 245.6 | 45.2 | 47.8 | 14.0 |
| 1 1 −3 | 3.2184 | 27.70 | 2 | 245.7 | 45.2 | 47.9 | 14.0 |
| 0 2 1 | 3.2051 | 27.81 | 2 | 152.8 | 17.3 | 24.2 | 3.6 |
| 1 −2 1 | 3.2011 | 27.85 | 2 | 86.2 | 5.5 | 11.0 | 0.7 |
| 1 2 −2 | 3.2004 | 27.85 | 2 | 86.5 | 5.5 | 11.1 | 0.7 |
| 0 0 3 | 3.1054 | 28.72 | 2 | 131.4 | 12.0 | 18.1 | 1.9 |
| 1 2 0 | 3.0309 | 29.45 | 2 | 134.9 | 12.0 | 23.3 | 3.0 |
| −1 2 1 | 3.0301 | 29.45 | 2 | 134.8 | 11.9 | 23.1 | 2.9 |
| 2 0 −1 | 2.9484 | 30.29 | 2 | 272.5 | 45.9 | 46.5 | 11.2 |
| 0 2 −3 | 2.8762 | 31.07 | 2 | 95.3 | 5.3 | 15.0 | 1.1 |
| 1 −2 2 | 2.8117 | 31.80 | 2 | 82.1 | 3.8 | 12.2 | 0.7 |
| 2 0 0 | 2.8115 | 31.80 | 2 | 105.9 | 6.2 | 15.6 | 1.1 |
| 1 2 −3 | 2.8107 | 31.81 | 2 | 81.5 | 3.7 | 11.9 | 0.7 |
| 2 0 −2 | 2.8104 | 31.82 | 2 | 107.2 | 6.4 | 15.8 | 1.2 |
| −2 1 1 | 2.7501 | 32.53 | 2 | 56.3 | 1.7 | 3.8 | 0.1 |
| 2 −1 0 | 2.7206 | 32.90 | 2 | 77.6 | 3.1 | 6.1 | 0.2 |
| 2 1 −2 | 2.7199 | 32.90 | 2 | 77.0 | 3.1 | 5.8 | 0.1 |
| 1 1 2 | 2.6792 | 33.42 | 2 | 160.1 | 12.8 | 31.1 | 4.2 |
| −1 1 3 | 2.6778 | 33.44 | 2 | 160.4 | 12.9 | 31.6 | 4.3 |
| 0 3 −1 | 2.6700 | 33.54 | 2 | 96.3 | 4.6 | 11.0 | 0.5 |
| 0 1 3 | 2.6117 | 34.31 | 2 | 103.1 | 5.0 | 28.2 | 3.3 |
| 1 2 1 | 2.5903 | 34.60 | 2 | 89.4 | 3.7 | 15.9 | 1.0 |
| 0 2 2 | 2.5900 | 34.60 | 2 | 62.9 | 1.8 | 17.0 | 1.2 |
| 0 3 −2 | 2.5897 | 34.61 | 2 | 131.6 | 8.0 | 12.3 | 0.6 |
| −1 2 2 | 2.5894 | 34.61 | 2 | 90.0 | 3.8 | 15.8 | 1.0 |
| 2 1 0 | 2.5630 | 34.98 | 2 | 66.1 | 2.0 | 6.9 | 0.2 |
| −2 1 2 | 2.5618 | 35.00 | 2 | 65.1 | 1.9 | 6.9 | 0.2 |
| 1 −1 3 | 2.5241 | 35.54 | 2 | 62.0 | 1.7 | 29.4 | 3.3 |
| 1 1 −4 | 2.5228 | 35.56 | 2 | 62.9 | 1.7 | 29.8 | 3.4 |
| 2 0 1 | 2.4921 | 36.01 | 2 | 35.8 | 0.5 | 21.1 | 1.7 |
| 2 −1 1 | 2.4919 | 36.01 | 2 | 69.8 | 2.1 | 13.0 | 0.6 |
| 2 1 −3 | 2.4906 | 36.03 | 2 | 70.5 | 2.1 | 12.8 | 0.6 |
| 2 0 −3 | 2.4905 | 36.03 | 2 | 37.7 | 0.6 | 21.3 | 1.7 |
| 1 −3 1 | 2.4214 | 37.10 | 2 | 147.0 | 8.6 | 37.6 | 5.0 |
| 1 3 −2 | 2.4212 | 37.10 | 2 | 147.5 | 8.7 | 37.6 | 5.0 |
| 1 3 −1 | 2.4025 | 37.40 | 2 | 121.3 | 5.8 | 10.2 | 0.4 |
| 1 −3 0 | 2.4023 | 37.40 | 2 | 121.6 | 5.8 | 10.5 | 0.4 |
| 2 −2 0 | 2.3699 | 37.93 | 2 | 82.0 | 2.5 | 6.6 | 0.2 |
| 2 2 −2 | 2.3697 | 37.94 | 2 | 82.9 | 2.6 | 6.9 | 0.2 |
| 1 −2 3 | 2.3673 | 37.98 | 2 | 103.9 | 4.1 | 18.9 | 1.2 |
| 1 2 −4 | 2.3664 | 37.99 | 2 | 103.8 | 4.1 | 18.9 | 1.2 |
| 0 3 −3 | 2.3507 | 38.26 | 2 | 108.6 | 4.4 | 9.7 | 0.3 |
| 2 2 −1 | 2.3334 | 38.55 | 2 | 131.7 | 6.3 | 33.8 | 3.8 |
| −2 2 1 | 2.3330 | 38.56 | 2 | 132.5 | 6.4 | 34.5 | 3.9 |
| 0 0 4 | 2.3290 | 38.63 | 2 | 202.6 | 15.0 | 16.4 | 0.9 |
| 0 2 −4 | 2.3289 | 38.63 | 2 | 153.5 | 8.6 | 43.4 | 6.2 |
| 1 −3 2 | 2.2889 | 39.33 | 2 | 84.2 | 2.5 | 31.2 | 3.1 |
| 1 3 −3 | 2.2884 | 39.34 | 2 | 83.6 | 2.4 | 31.1 | 3.1 |
| 0 3 1 | 2.2836 | 39.43 | 2 | 83.0 | 2.4 | 0.8 | 0.0 |
| 2 1 1 | 2.2626 | 39.81 | 2 | 94.9 | 3.1 | 8.5 | 0.2 |
| −2 1 3 | 2.2613 | 39.83 | 2 | 93.9 | 3.0 | 8.5 | 0.2 |
| 1 3 0 | 2.2419 | 40.19 | 2 | 86.1 | 2.5 | 2.0 | 0.0 |
| −1 3 1 | 2.2414 | 40.20 | 2 | 86.6 | 2.5 | 2.2 | 0.0 |
| 2 2 0 | 2.1703 | 41.58 | 2 | 121.0 | 4.5 | 85.7 | 21.3 |
| −2 2 2 | 2.1695 | 41.59 | 2 | 120.4 | 4.5 | 85.2 | 21.0 |
| 1 1 3 | 2.1467 | 42.06 | 2 | 81.6 | 2.0 | 29.6 | 2.5 |
| −1 1 4 | 2.1457 | 42.08 | 2 | 81.5 | 2.0 | 29.4 | 2.4 |
| 2 0 2 | 2.1389 | 42.22 | 2 | 110.5 | 3.7 | 14.5 | 0.6 |
| 2 0 −4 | 2.1374 | 42.25 | 2 | 109.0 | 3.5 | 13.9 | 0.5 |
| 0 2 3 | 2.1136 | 42.75 | 2 | 96.3 | 2.7 | 18.0 | 0.9 |
| 1 −3 3 | 2.0662 | 43.78 | 2 | 26.4 | 0.2 | 35.4 | 3.3 |
| 1 3 −4 | 2.0656 | 43.79 | 2 | 26.4 | 0.2 | 35.1 | 3.2 |
| 2 −2 2 | 2.0593 | 43.93 | 2 | 79.6 | 1.7 | 61.1 | 9.8 |
| 2 2 −4 | 2.0583 | 43.95 | 2 | 78.8 | 1.7 | 61.7 | 10.0 |
| 1 3 1 | 2.0092 | 45.09 | 2 | 26.4 | 0.2 | 41.8 | 4.4 |
| −1 3 2 | 2.0086 | 45.10 | 2 | 26.7 | 0.2 | 42.4 | 4.5 |
| 0 3 2 | 1.9918 | 45.50 | 2 | 94.7 | 2.3 | 13.8 | 0.5 |
| 0 4 −2 | 1.9916 | 45.51 | 2 | 98.9 | 2.5 | 77.1 | 14.7 |
| 1 −2 4 | 1.9864 | 45.63 | 2 | 86.6 | 1.9 | 15.7 | 0.6 |
| 1 2 −5 | 1.9857 | 45.65 | 2 | 87.0 | 1.9 | 16.0 | 0.6 |
| 2 1 2 | 1.9556 | 46.39 | 2 | 88.5 | 1.9 | 12.5 | 0.4 |
| −2 1 4 | 1.9544 | 46.42 | 2 | 88.7 | 1.9 | 12.5 | 0.4 |
| 2 2 1 | 1.9463 | 46.63 | 2 | 50.7 | 0.6 | 48.8 | 5.6 |
| 2 −3 1 | 1.9459 | 46.64 | 2 | 109.5 | 2.9 | 25.5 | 1.5 |
| 2 3 −3 | 1.9455 | 46.65 | 2 | 109.8 | 2.9 | 25.7 | 1.6 |
| −2 2 3 | 1.9454 | 46.65 | 2 | 51.8 | 0.6 | 48.7 | 5.6 |
| 0 2 −5 | 1.9212 | 47.27 | 2 | 129.8 | 3.9 | 33.7 | 2.6 |
| −3 1 1 | 1.9084 | 47.61 | 2 | 42.6 | 0.4 | 32.3 | 2.4 |
| 3 1 −2 | 1.9083 | 47.61 | 2 | 40.8 | 0.4 | 31.6 | 2.3 |
| 0 4 −3 | 1.9055 | 47.69 | 2 | 156.0 | 5.5 | 4.6 | 0.0 |
| 3 1 −1 | 1.8794 | 48.39 | 2 | 42.5 | 0.4 | 37.7 | 3.2 |
| −3 1 2 | 1.8790 | 48.40 | 2 | 40.4 | 0.4 | 37.5 | 3.1 |
| 0 0 5 | 1.8632 | 48.84 | 2 | 112.8 | 2.7 | 71.0 | 11.0 |
| 3 −1 0 | 1.8603 | 48.92 | 2 | 122.9 | 3.2 | 23.0 | 1.2 |
| 3 1 −3 | 1.8597 | 48.94 | 2 | 121.6 | 3.2 | 23.0 | 1.2 |
| 2 −3 2 | 1.8383 | 49.55 | 2 | 91.9 | 1.8 | 20.6 | 0.9 |
| 2 3 −4 | 1.8377 | 49.56 | 2 | 92.8 | 1.8 | 20.8 | 0.9 |
| 2 0 3 | 1.8282 | 49.84 | 2 | 166.6 | 5.7 | 45.3 | 4.3 |
| 2 −2 3 | 1.8281 | 49.84 | 2 | 128.7 | 3.4 | 70.8 | 10.6 |
| 2 2 −5 | 1.8270 | 49.87 | 2 | 128.1 | 3.4 | 70.4 | 10.5 |
| 2 0 −5 | 1.8270 | 49.87 | 2 | 166.4 | 5.7 | 45.1 | 4.3 |
| 1 −3 4 | 1.8237 | 49.97 | 2 | 101.1 | 2.1 | 28.5 | 1.7 |
| 1 3 −5 | 1.8232 | 49.98 | 2 | 100.9 | 2.1 | 28.6 | 1.7 |
| 3 1 0 | 1.7827 | 51.20 | 2 | 128.5 | 3.2 | 14.7 | 0.4 |
| −3 1 3 | 1.7819 | 51.22 | 2 | 127.8 | 3.2 | 14.0 | 0.4 |
| 1 3 2 | 1.7691 | 51.62 | 2 | 97.8 | 1.8 | 47.4 | 4.5 |
| −1 3 3 | 1.7686 | 51.64 | 2 | 97.3 | 1.8 | 47.3 | 4.5 |
| 0 4 1 | 1.7664 | 51.71 | 2 | 169.4 | 5.4 | 33.7 | 2.3 |
| 0 4 −4 | 1.7630 | 51.82 | 2 | 91.4 | 1.6 | 37.2 | 2.7 |
| 3 2 −2 | 1.7629 | 51.82 | 2 | 94.3 | 1.7 | 19.5 | 0.8 |
| −3 2 1 | 1.7628 | 51.82 | 2 | 93.0 | 1.6 | 19.4 | 0.7 |
| 3 −1 1 | 1.7504 | 52.22 | 2 | 178.6 | 5.9 | 27.6 | 1.5 |
| 3 1 −4 | 1.7495 | 52.25 | 2 | 178.8 | 5.9 | 28.0 | 1.5 |
| 3 2 −1 | 1.7178 | 53.28 | 2 | 96.7 | 1.7 | 21.4 | 0.9 |
| −3 2 2 | 1.7174 | 53.30 | 2 | 96.6 | 1.6 | 21.7 | 0.9 |
| 1 −1 5 | 1.6973 | 53.98 | 2 | 145.4 | 3.6 | 36.1 | 2.4 |
| 1 1 −6 | 1.6966 | 54.00 | 2 | 144.8 | 3.6 | 36.2 | 2.4 |
| 3 1 1 | 1.6457 | 55.82 | 2 | 114.8 | 2.1 | 32.3 | 1.8 |
| −3 1 4 | 1.6447 | 55.85 | 2 | 115.7 | 2.1 | 32.5 | 1.9 |
| 2 −2 4 | 1.6101 | 57.16 | 2 | 113.8 | 1.9 | 6.3 | 0.1 |
| 2 2 −6 | 1.6092 | 57.20 | 2 | 114.1 | 2.0 | 6.8 | 0.1 |
| 2 −4 2 | 1.6006 | 57.54 | 2 | 131.5 | 2.6 | 28.4 | 1.4 |
| 2 4 −4 | 1.6002 | 57.55 | 2 | 131.4 | 2.6 | 28.4 | 1.4 |
| 3 −3 0 | 1.5800 | 58.36 | 2 | 109.5 | 1.7 | 19.2 | 0.6 |
| 3 3 −3 | 1.5798 | 58.37 | 2 | 110.6 | 1.8 | 19.3 | 0.6 |
| 1 3 3 | 1.5535 | 59.45 | 2 | 124.2 | 2.1 | 17.7 | 0.5 |
| −1 3 4 | 1.5530 | 59.47 | 2 | 124.3 | 2.1 | 17.8 | 0.5 |
| 1 5 −2 | 1.5440 | 59.86 | 2 | 144.5 | 2.8 | 18.0 | 0.5 |
| 1 −5 1 | 1.5440 | 59.86 | 2 | 144.4 | 2.8 | 17.9 | 0.5 |
| 2 4 0 | 1.5155 | 61.10 | 2 | 147.2 | 2.8 | 45.3 | 3.1 |
| −2 4 2 | 1.5151 | 61.12 | 2 | 147.1 | 2.8 | 45.7 | 3.2 |
| 1 1 5 | 1.5050 | 61.57 | 2 | 116.1 | 1.7 | 12.9 | 0.3 |
| −1 1 6 | 1.5045 | 61.59 | 2 | 116.2 | 1.7 | 12.9 | 0.3 |
| 4 0 −2 | 1.4742 | 63.00 | 2 | 178.2 | 3.8 | 0.5 | 0.0 |
| 1 −1 6 | 1.4482 | 64.27 | 2 | 129.6 | 1.9 | 12.3 | 0.2 |
| 1 1 −7 | 1.4477 | 64.29 | 2 | 129.6 | 1.9 | 12.2 | 0.2 |

### Limits

As a test, six supercells were drawn from the harmonic phonons' own distribution of displacements, with zero-point motion. This is the rms force that the harmonic constants miss in them, as a share of the whole, at the first of 100, 300 and 600 K where it passes 40%. The test's supercell is smaller than the phonons', and has harmonic constants of its own. A large share need not shift an element's mean frequency much.

| T (K) | All atoms of F2 | H | Al | Cs | Hg |
| --- | --- | --- | --- | --- | --- |
| 100 | 72% | 78% | 40% | 42% | 31% |

Texture, absorption, anomalous scattering and diffuse scattering are left out. Each ordering is periodic, so lines that come only from its order would be weaker, broader or absent in a disordered sample. Neutrons are strongly absorbed by natural Hg, and that absorption is left out. In F2 72% of the rms force at 100 K isn't harmonic, so its values at that temperature and above are rough. No separate long-range electric term is added to the phonons, so the splitting of longitudinal from transverse optical modes is missing at Γ and rough near it. Ordinary hydrogen gives neutrons a large incoherent background, and the deuteride's strengths would differ.



Further known sources of error: the mesh of k-points or wave vectors; the form of the fit or interpolation.

## Local structure and the atoms' vibrations of polymorph F2

The phonons here are calculated in the learned interatomic potential that was used for the structure search.

Total scattering and X-ray absorption fine structure see distances between atoms, blurred by vibration. Neighbours tend to move together, so the blur is less than their separate motions would give. For two atoms joined by the unit vector d, the mean square relative displacement is σ² = d·U₁·d + d·U₂·d − 2⟨(d·u₁)(d·u₂)⟩, where U is an atom's own mean square displacement and the last term is summed over all the phonons with their phases.

Polymorph F2's values are those of ordering F2-1 (P1, 34 atoms) alone. It stands for 97% of the weight at 300 K, which is its own and that of any other orderings that weren't calculated and are assigned to it. It is periodic, so disorder among the sites isn't included.

### Polymorph F2

The phonons are the learned potential's, from a supercell of 3332 atoms and a mesh of 10×8×6 wave vectors. Distances are those of its static structure, with no thermal expansion.

#### Near contacts

Each row is a set of contacts that symmetry makes equal, in the first shell of its two elements. Two elements are listed if their shortest distance is within 1.25 times the larger of their nearest-neighbour distances. A shell ends at the widest gap in their distances that begins within 1.35 times the shortest. σ² is in Å². The last column is the share of the two atoms' separate motion at 300 K that their moving together removes.

| Pair | Length (Å) | In the primitive cell | σ² at 20 K | σ² at 100 K | σ² at 200 K | σ² at 300 K | σ² at 450 K | σ² at 600 K | Correlation |
| --- | --- | --- | --- | --- | --- | --- | --- | --- | --- |
| H–H | 0.748 | 2 | 0.0078 | 0.0078 | 0.0078 | 0.0078 | 0.0078 | 0.0078 | 94% |
| Al–H | 1.636 | 1 | 0.0105 | 0.0105 | 0.0105 | 0.0105 | 0.0107 | 0.0110 | 70% |
| Al–H | 1.646 | 1 | 0.0108 | 0.0108 | 0.0108 | 0.0109 | 0.0110 | 0.0114 | 72% |
| Al–H | 1.650 | 1 | 0.0109 | 0.0109 | 0.0109 | 0.0109 | 0.0111 | 0.0115 | 71% |
| Al–H | 1.657 | 1 | 0.0111 | 0.0111 | 0.0111 | 0.0111 | 0.0113 | 0.0118 | 70% |
| Al–H | 1.688 | 2 | 0.0111 | 0.0111 | 0.0113 | 0.0115 | 0.0120 | 0.0128 | 59% |
| Al–H | 1.691 | 2 | 0.0112 | 0.0112 | 0.0114 | 0.0116 | 0.0122 | 0.0130 | 60% |
| Al–H | 1.710 | 2 | 0.0116 | 0.0116 | 0.0118 | 0.0120 | 0.0127 | 0.0136 | 57% |
| Al–H | 1.711 | 1 | 0.0114 | 0.0115 | 0.0117 | 0.0121 | 0.0129 | 0.0139 | 66% |
| Al–H | 1.715 | 2 | 0.0117 | 0.0117 | 0.0119 | 0.0122 | 0.0129 | 0.0139 | 58% |
| Al–H | 1.724 | 1 | 0.0119 | 0.0119 | 0.0122 | 0.0126 | 0.0135 | 0.0147 | 65% |
| Al–H | 1.727 | 1 | 0.0120 | 0.0121 | 0.0123 | 0.0126 | 0.0134 | 0.0145 | 56% |
| Al–H | 1.727 | 1 | 0.0120 | 0.0121 | 0.0123 | 0.0127 | 0.0135 | 0.0146 | 58% |
| Al–H | 1.732 | 2 | 0.0117 | 0.0118 | 0.0120 | 0.0124 | 0.0133 | 0.0144 | 53% |
| Al–H | 1.732 | 2 | 0.0118 | 0.0118 | 0.0121 | 0.0125 | 0.0133 | 0.0144 | 54% |
| Al–H | 1.734 | 1 | 0.0122 | 0.0123 | 0.0125 | 0.0130 | 0.0139 | 0.0152 | 66% |
| Al–H | 1.735 | 1 | 0.0126 | 0.0127 | 0.0128 | 0.0131 | 0.0137 | 0.0147 | 56% |
| Al–H | 1.736 | 1 | 0.0122 | 0.0123 | 0.0125 | 0.0130 | 0.0139 | 0.0152 | 56% |
| Al–H | 1.737 | 2 | 0.0119 | 0.0119 | 0.0122 | 0.0125 | 0.0133 | 0.0144 | 53% |
| Al–H | 1.740 | 1 | 0.0122 | 0.0123 | 0.0126 | 0.0130 | 0.0141 | 0.0154 | 55% |
| Al–H | 1.741 | 2 | 0.0119 | 0.0120 | 0.0122 | 0.0126 | 0.0134 | 0.0145 | 50% |
| Al–H | 1.742 | 1 | 0.0128 | 0.0129 | 0.0130 | 0.0133 | 0.0140 | 0.0151 | 56% |
| Al–H | 1.744 | 1 | 0.0124 | 0.0125 | 0.0128 | 0.0132 | 0.0143 | 0.0156 | 63% |
| Al–H | 1.748 | 1 | 0.0134 | 0.0134 | 0.0136 | 0.0139 | 0.0146 | 0.0158 | 65% |
| Al–H | 1.751 | 1 | 0.0133 | 0.0133 | 0.0135 | 0.0138 | 0.0146 | 0.0158 | 63% |
| Al–H | 1.754 | 1 | 0.0136 | 0.0136 | 0.0138 | 0.0141 | 0.0149 | 0.0162 | 64% |
| Al–H | 1.756 | 1 | 0.0135 | 0.0135 | 0.0137 | 0.0141 | 0.0149 | 0.0162 | 65% |
| Al–H | 1.762 | 1 | 0.0134 | 0.0134 | 0.0136 | 0.0140 | 0.0148 | 0.0161 | 53% |
| Al–H | 1.765 | 1 | 0.0135 | 0.0135 | 0.0137 | 0.0141 | 0.0150 | 0.0163 | 54% |
| Cs–H | 2.831 | 2 | 0.0187 | 0.0206 | 0.0241 | 0.0281 | 0.0349 | 0.0425 | 44% |
| Cs–H | 2.862 | 2 | 0.0191 | 0.0212 | 0.0250 | 0.0294 | 0.0368 | 0.0449 | 41% |
| Cs–H | 2.968 | 1 | 0.0160 | 0.0203 | 0.0272 | 0.0344 | 0.0456 | 0.0572 | 33% |
| Cs–H | 2.986 | 1 | 0.0267 | 0.0312 | 0.0386 | 0.0475 | 0.0627 | 0.0791 | 43% |
| Cs–H | 3.047 | 1 | 0.0257 | 0.0294 | 0.0358 | 0.0436 | 0.0569 | 0.0714 | 28% |
| Cs–H | 3.048 | 1 | 0.0164 | 0.0207 | 0.0278 | 0.0352 | 0.0467 | 0.0587 | 30% |
| Cs–H | 3.068 | 2 | 0.0415 | 0.0435 | 0.0507 | 0.0623 | 0.0832 | 0.1060 | 34% |
| Cs–H | 3.094 | 2 | 0.0269 | 0.0312 | 0.0388 | 0.0478 | 0.0630 | 0.0795 | 17% |
| Cs–H | 3.109 | 2 | 0.0283 | 0.0340 | 0.0434 | 0.0543 | 0.0727 | 0.0924 | 22% |
| Cs–H | 3.115 | 2 | 0.0453 | 0.0473 | 0.0559 | 0.0697 | 0.0943 | 0.1206 | 34% |
| Cs–H | 3.169 | 1 | 0.0164 | 0.0217 | 0.0302 | 0.0391 | 0.0530 | 0.0673 | 15% |
| Cs–H | 3.214 | 1 | 0.0160 | 0.0205 | 0.0278 | 0.0356 | 0.0477 | 0.0601 | 18% |
| Cs–H | 3.242 | 2 | 0.0472 | 0.0512 | 0.0639 | 0.0821 | 0.1131 | 0.1460 | 24% |
| Cs–H | 3.264 | 2 | 0.0652 | 0.0718 | 0.0988 | 0.1335 | 0.1899 | 0.2482 | 31% |
| Hg–H | 2.889 | 2 | 0.0217 | 0.0287 | 0.0390 | 0.0499 | 0.0672 | 0.0854 | 24% |
| Hg–H | 2.910 | 1 | 0.0295 | 0.0394 | 0.0538 | 0.0699 | 0.0961 | 0.1235 | 29% |
| Hg–H | 2.939 | 1 | 0.0171 | 0.0247 | 0.0356 | 0.0469 | 0.0643 | 0.0821 | 18% |
| Hg–H | 2.994 | 1 | 0.0243 | 0.0356 | 0.0514 | 0.0681 | 0.0942 | 0.1213 | 21% |
| Hg–H | 3.094 | 2 | 0.0501 | 0.0551 | 0.0696 | 0.0899 | 0.1245 | 0.1610 | 30% |
| Hg–H | 3.119 | 2 | 0.0286 | 0.0429 | 0.0632 | 0.0848 | 0.1189 | 0.1541 | 17% |
| Hg–H | 3.158 | 2 | 0.0290 | 0.0386 | 0.0530 | 0.0690 | 0.0950 | 0.1221 | 6% |
| Hg–H | 3.184 | 2 | 0.0443 | 0.0574 | 0.0868 | 0.1209 | 0.1745 | 0.2293 | 18% |
| Hg–H | 3.193 | 1 | 0.0149 | 0.0219 | 0.0321 | 0.0427 | 0.0589 | 0.0753 | 16% |
| Hg–H | 3.211 | 2 | 0.0315 | 0.0437 | 0.0613 | 0.0808 | 0.1123 | 0.1450 | 13% |
| Hg–H | 3.222 | 1 | 0.0290 | 0.0394 | 0.0548 | 0.0718 | 0.0991 | 0.1277 | 5% |
| Hg–H | 3.248 | 2 | 0.0417 | 0.0481 | 0.0610 | 0.0783 | 0.1076 | 0.1386 | 26% |
| Hg–Hg | 3.520 | 1 | 0.0064 | 0.0232 | 0.0457 | 0.0684 | 0.1025 | 0.1367 | 36% |

Where a shell is narrow, a measurement sees its thermal σ² and the static variance of its lengths added together. By kind, and split at any gap of over 0.2 Å, these are:

| Pair | Contacts in the primitive cell | Mean length (Å) | Static variance (Å²) | Thermal σ² at 20 K (Å²) | At 300 K | Range of lengths (Å) | Range of σ² at 300 K |
| --- | --- | --- | --- | --- | --- | --- | --- |
| H–H | 2 | 0.748 | 0.0000 | 0.0078 | 0.0078 | 0.748 to 0.748 | 0.0078 to 0.0078 |
| Al–H | 36 | 1.720 | 0.0010 | 0.0120 | 0.0125 | 1.636 to 1.765 | 0.0105 to 0.0141 |
| Cs–H | 22 | 3.073 | 0.0178 | 0.0319 | 0.0568 | 2.831 to 3.264 | 0.0281 to 0.1335 |
| Hg–H | 19 | 3.109 | 0.0144 | 0.0320 | 0.0761 | 2.889 to 3.248 | 0.0427 to 0.1209 |
| Hg–Hg | 1 | 3.520 | 0.0000 | 0.0064 | 0.0684 | 3.520 to 3.520 | 0.0684 to 0.0684 |

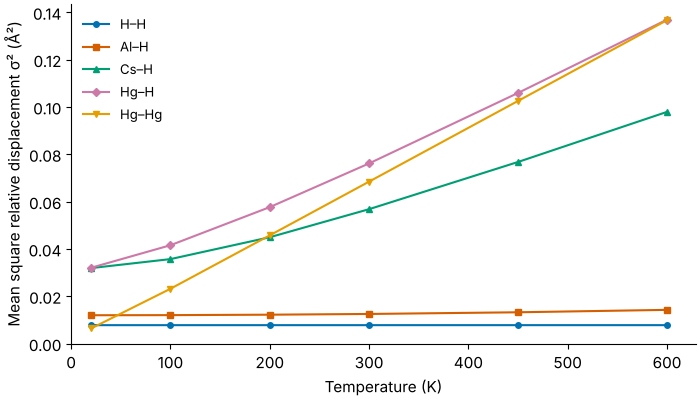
The mean σ² of each kind of near contact in F2. A stiff bond has a small value that rises slowly.

#### Pair distribution

Every pair within 13.5 Å adds a Gaussian of variance σ² at its distance. With ρᵢⱼ(r) the pairs of two elements per Å and per atom, each counted from both of its atoms, ρ the atoms per Å³ and w an element's weight, G(r) = Σ wᵢ·wⱼ·ρᵢⱼ(r)/(⟨w⟩²·r) − 4πr·ρ. Here ρ = 1/12.315. For X-rays w is taken as the atomic number. At 300 K, in 1/Å²:

| r (Å) | X-rays |
| --- | --- |
| 1.20 | −1.22 |
| 1.30 | −1.33 |
| 1.40 | −1.42 |
| 1.50 | −1.44 |
| 1.60 | −1.34 |
| 1.70 | −1.28 |
| 1.80 | −1.49 |
| 1.90 | −1.81 |
| 2.00 | −2.01 |
| 2.10 | −2.13 |
| 2.20 | −2.22 |
| 2.30 | −2.31 |
| 2.40 | −2.38 |
| 2.50 | −2.42 |
| 2.60 | −2.25 |
| 2.70 | −2.09 |
| 2.80 | −2.29 |
| 2.90 | −2.23 |
| 3.00 | −2.00 |
| 3.10 | −1.26 |
| 3.20 | −0.37 |
| 3.30 | −0.40 |
| 3.40 | 0.09 |
| 3.50 | 1.93 |
| 3.60 | 4.57 |
| 3.70 | 6.89 |
| 3.80 | 7.41 |
| 3.90 | 5.63 |
| 4.00 | 2.76 |
| 4.10 | 0.38 |
| 4.20 | −0.98 |
| 4.30 | −1.66 |
| 4.40 | −1.83 |
| 4.50 | −1.55 |
| 4.60 | −0.90 |
| 4.70 | 0.01 |
| 4.80 | 0.90 |
| 4.90 | 1.11 |
| 5.00 | 0.52 |
| 5.10 | −0.22 |
| 5.20 | −0.79 |
| 5.30 | −1.16 |
| 5.40 | −1.32 |
| 5.50 | −1.22 |
| 5.60 | −0.88 |
| 5.70 | −0.37 |
| 5.80 | −0.11 |
| 5.90 | −0.51 |
| 6.00 | −1.27 |
| 6.10 | −1.90 |
| 6.20 | −2.19 |
| 6.30 | −2.12 |
| 6.40 | −1.79 |
| 6.50 | −1.32 |
| 6.60 | −0.83 |
| 6.70 | −0.56 |
| 6.80 | −0.40 |
| 6.90 | −0.04 |
| 7.00 | 0.36 |
| 7.10 | 0.58 |
| 7.20 | 0.70 |
| 7.30 | 1.01 |
| 7.40 | 1.71 |
| 7.50 | 2.61 |
| 7.60 | 3.27 |
| 7.70 | 3.40 |
| 7.80 | 3.03 |
| 7.90 | 2.17 |
| 8.00 | 0.83 |

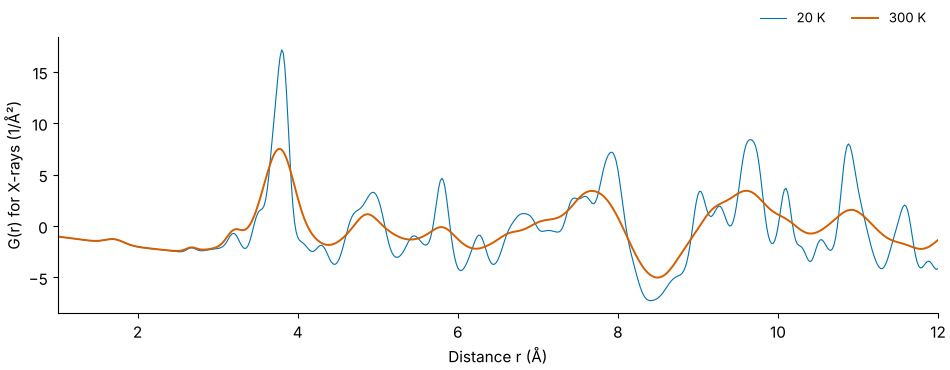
The reduced pair distribution function of F2 at 20 and 300 K, weighted for X-rays. The peaks' widths come from harmonic vibration alone, with no instrument's blur.

#### Kinetic energies and isotopes

An atom's kinetic energy K is half of its share of every mode's energy, and its mean force constant is its mass times its mean square angular frequency. K exceeds the classical 3kT/2 by an amount that, when hot, goes as the force constant over the mass, so among one element's sites the stiffest draws the heavy isotopes most. Modes too soft to count elsewhere are given their classical energy here. For a nominal isotope one unit heavier than the element's mean mass m, whether or not it has one, ln β = (K/kT − 3/2)/(m + 1), to first order in the mass. For the first site below at 300 K that is (94.905/25.852 − 1.5)/(1.01 + 1) = 1081.23×10⁻³. Between two phases at equilibrium the difference of their 1000 ln β is the vibrational part of the fractionation, per thousand. In the heaviest elements the nucleus's size matters more.

| Element | Atoms | Nearest neighbour (Å) | K at 20 K (meV) | K at 300 K | K at 600 K | Force constant (N/m) | 1000 ln β at 300 K | At 600 K |
| --- | --- | --- | --- | --- | --- | --- | --- | --- |
| H | 1 | 1.657 | 90.904 | 94.905 | 114.405 | 69 | 1081.23 | 354.93 |
| H | 2 | 0.748 | 91.733 | 105.830 | 134.868 | 189 | 1291.67 | 552.02 |
| H | 2 | 1.688 | 106.820 | 109.698 | 125.757 | 93 | 1366.19 | 464.27 |
| H | 2 | 0.748 | 93.742 | 106.439 | 135.116 | 189 | 1303.41 | 554.41 |
| H | 1 | 1.756 | 108.264 | 110.249 | 124.697 | 87 | 1376.80 | 454.06 |
| H | 1 | 1.742 | 110.022 | 111.953 | 126.038 | 90 | 1409.64 | 466.97 |
| H | 2 | 1.691 | 106.694 | 109.542 | 125.588 | 93 | 1363.17 | 462.64 |
| H | 1 | 1.727 | 102.544 | 105.455 | 122.118 | 85 | 1284.45 | 429.22 |
| H | 1 | 1.724 | 101.856 | 105.127 | 122.229 | 86 | 1278.13 | 430.28 |
| H | 1 | 1.646 | 91.296 | 95.450 | 115.026 | 71 | 1091.72 | 360.91 |
| H | 1 | 1.636 | 94.524 | 98.368 | 117.257 | 75 | 1147.94 | 382.40 |
| H | 2 | 1.715 | 107.587 | 110.151 | 125.623 | 92 | 1374.91 | 462.97 |
| H | 1 | 1.735 | 110.250 | 112.173 | 126.217 | 91 | 1413.86 | 468.70 |
| H | 1 | 1.751 | 108.641 | 110.632 | 125.029 | 88 | 1384.17 | 457.26 |
| H | 2 | 1.710 | 107.565 | 110.133 | 125.647 | 92 | 1374.56 | 463.21 |
| H | 1 | 1.711 | 102.249 | 105.588 | 122.741 | 87 | 1287.01 | 435.22 |
| H | 1 | 1.727 | 102.198 | 105.295 | 122.197 | 85 | 1281.38 | 429.98 |
| H | 1 | 1.650 | 90.462 | 94.732 | 114.520 | 70 | 1077.89 | 356.04 |
| Al | 1 | 1.657 | 27.793 | 47.563 | 82.634 | 236 | 12.14 | 3.51 |
| Al | 1 | 1.691 | 28.141 | 47.448 | 82.517 | 230 | 11.98 | 3.43 |
| Al | 1 | 1.650 | 27.709 | 47.506 | 82.608 | 235 | 12.07 | 3.49 |
| Al | 1 | 1.636 | 28.092 | 47.692 | 82.731 | 242 | 12.32 | 3.58 |
| Al | 1 | 1.688 | 28.224 | 47.457 | 82.521 | 230 | 12.00 | 3.43 |
| Al | 1 | 1.646 | 27.937 | 47.629 | 82.685 | 239 | 12.24 | 3.55 |
| Cs | 1 | 2.862 | 5.721 | 39.090 | 77.714 | 33 | 0.09 | 0.02 |
| Cs | 1 | 2.831 | 5.273 | 39.058 | 77.698 | 30 | 0.08 | 0.02 |
| Hg | 1 | 2.994 | 3.808 | 38.878 | 77.606 | 16 | 0.02 | 0.00 |
| Hg | 1 | 2.889 | 3.654 | 38.863 | 77.598 | 14 | 0.02 | 0.00 |

### Limits

As a test, six supercells were drawn from the harmonic phonons' own distribution of displacements, with zero-point motion. This is the rms force that the harmonic constants miss in them, as a share of the whole, at the first of 100, 300 and 600 K where it passes 40%. The test's supercell is smaller than the phonons', and has harmonic constants of its own. A large share need not shift an element's mean frequency much.

| T (K) | All atoms of F2 | H | Al | Cs | Hg |
| --- | --- | --- | --- | --- | --- |
| 100 | 72% | 78% | 40% | 42% | 31% |

The motion is harmonic, so the peaks are symmetric. These values have no error bar of their own. In F2 72% of the rms force at 100 K isn't harmonic, so its values at that temperature and above are rough. No separate long-range electric term is added to the phonons, so the splitting of longitudinal from transverse optical modes is missing at Γ and rough near it. A shell ends at the widest gap in its distances that begins within 1.35 times the shortest. For loose contacts a small change of structure can move that end far, so their counts and means can't be compared between polymorphs. The Hg–H contacts stop at 3.248 Å, and the next is at 3.552 Å. The Hg–Hg contacts stop at 3.520 Å, and the next is at 5.421 Å. No G(r) is given for neutrons, since the mean scattering length that divides it is near zero or isn't tabulated. Hydrogen's ln β is rough, since it is first order in a mass that doubles.

## Optical properties of CsAl3HgH12 in polymorph F2

Values are for ordering F2-1 (P1) alone. It stands for 97% of this polymorph's weight at 300 K, which includes any orderings that have no DFT of their own.

#### Set-up

The cell has 34 atoms, and these vectors in Å, which fix the axes x, y and z and all fractional coordinates: a₁ = (5.8182, -0.0009, 0.0049); a₂ = (0.0010, 7.8585, 0.0110); a₃ = (2.8953, 2.9416, 9.1920). The ground state is that of r²SCAN+rVV10 in VASP, at 600 eV on a 3×3×2 mesh, with 100 valence electrons.

```
       N       E                     dE             d eps       ncg     rms          rms(c)
DAV:   1    -0.275816260915E+03   -0.27582E+03   -0.34120E+00  1928   0.982E+00    0.391E+00
DAV:   2    -0.275801426401E+03    0.14835E-01   -0.25960E-01  2648   0.284E+00    0.319E+00
DAV:   3    -0.275793695383E+03    0.77310E-02   -0.97376E-02  2528   0.203E+00    0.565E-01
DAV:   4    -0.275792876539E+03    0.81884E-03   -0.28103E-02  2400   0.116E+00    0.618E-01
DAV:   5    -0.275793209196E+03   -0.33266E-03   -0.22409E-03  2536   0.242E-01    0.191E-01
DAV:   6    -0.275793223041E+03   -0.13846E-04   -0.73350E-04  2720   0.208E-01    0.181E-01
DAV:   7    -0.275793350960E+03   -0.12792E-03   -0.88223E-05  1976   0.505E-02    0.271E-02
DAV:   8    -0.275793334516E+03    0.16444E-04   -0.27040E-05  1880   0.371E-02    0.214E-02
DAV:   9    -0.275793336740E+03   -0.22243E-05   -0.11779E-05  1280   0.178E-02
   1 F= -.27579334E+03 E0= -.27579334E+03  d E =-.132016E-95
```

Its density was then held while many empty bands were found on other meshes. ε₂ is the sum of the squared dipoles of all the vertical transitions at each energy, integrated by tetrahedra, and ε₁ follows from it by the Kramers–Kronig relation. This treats electrons and holes as independent, so it has no excitons, no local fields and no transitions that need a phonon. These are the optical run's main settings.

```
ENCUT = 600
NBANDS = 179
ISMEAR = -5
SIGMA = 0.03
METAGGA = R2SCAN
LUSE_VDW = True
BPARAM = 11.95
CPARAM = 0.0093
ICHARG = 11
LOPTICS = True
OMEGAMAX = 120
NEDOS = 12001
CSHIFT = 1e-06
```

#### Convergence

On the 4×3×2 mesh VASP's real part begins with the static tensor:

```
  frequency dependent      REAL DIELECTRIC FUNCTION (independent particle, no local field effects) density-density
     E(ev)        X           Y           Z          XY          YZ          ZX
    0.000000    4.003304    3.993107    3.937298   -0.000851   -0.044536    0.004147
```

On the 5×4×3 mesh VASP's real part begins with the static tensor:

```
  frequency dependent      REAL DIELECTRIC FUNCTION (independent particle, no local field effects) density-density
     E(ev)        X           Y           Z          XY          YZ          ZX
    0.000000    4.005273    3.995349    3.933901   -0.000824   -0.045691    0.001668
```

| Mesh | Distinct points | Bands | Complete to (eV) | Least direct gap (eV) | ε₁(0) along x | Along y | Along z | Mean |
| --- | --- | --- | --- | --- | --- | --- | --- | --- |
| 4×3×2 | 14 | 184 | 23.77 | 3.586 | 4.003 | 3.993 | 3.937 | 3.978 |
| 5×4×3 | 31 | 192 | 24.64 | 3.526 | 4.005 | 3.995 | 3.934 | 3.978 |

A run is complete up to its top band's lowest level, measured from the valence top. VASP rounds the number of bands up to suit its processors, so two meshes can have unlike numbers. The finer mesh is the one used from here on. As a check, the static limit was also summed directly from the dipoles at the mesh's points, as ε = 1 + (8π e²/V) Σ w r²/ΔE, where r² is the squared dipole as a mean over x, y and z, with e² = 14.400 eV Å, V = 419.98 Å³ and w each point's weight with its spins. That gives 3.981, against 3.978 from VASP. Up to 21 eV, where both runs are complete, this sum is 3.931 on the coarser mesh and 3.927 on the finer. The table shows how this sum and the oscillator strengths build up with the transitions' energy.

| Up to (eV) | ε₁(0) so far | Electrons' worth of strength |
| --- | --- | --- |
| 4 | 1.063 | 0.29 |
| 5 | 1.550 | 3.35 |
| 6 | 2.052 | 7.99 |
| 7 | 2.502 | 13.76 |
| 8 | 2.876 | 20.12 |
| 9 | 3.177 | 26.72 |
| 10 | 3.375 | 32.12 |
| 11 | 3.493 | 36.06 |
| 12 | 3.585 | 39.74 |
| 14 | 3.723 | 46.80 |
| 16 | 3.823 | 53.63 |
| 18 | 3.885 | 58.97 |
| 20 | 3.916 | 62.42 |
| 22 | 3.935 | 64.96 |
| 24 | 3.951 | 67.43 |
| 26 | 3.963 | 69.77 |
| 28 | 3.972 | 71.77 |
| 30 | 3.979 | 73.53 |
| all | 3.981 | 75.20 |

A complete set of bands would give about the cell's 100 electrons, so 25 are missing, all in transitions above 24.64 eV. One electron's strength at the energy ΔE adds (4π e² ħ²/mV)/ΔE² = 3.28 eV²/ΔE² to the static permittivity. So the permittivity here is too low, by at most 25 × 3.28/24.64² = 0.13, and by less as far as those transitions lie higher.

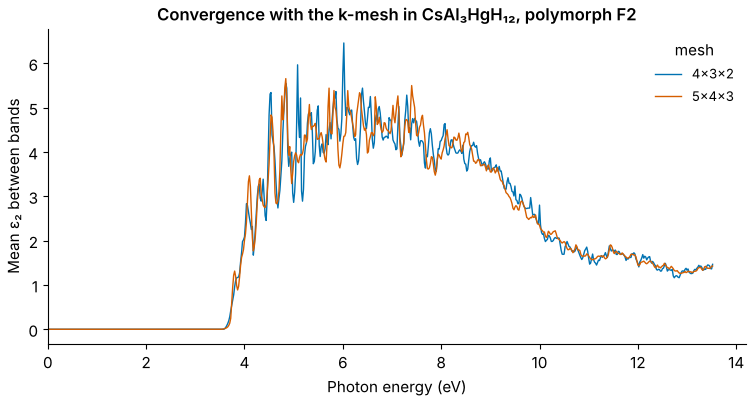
The mean ε₂ of transitions between bands on each k-mesh, as calculated, with no shift and no further smoothing.

#### The gap

The band edges were sought on the finer mesh and in a further run at the held density, at Γ and at the band edges' own points. These are VASP's levels in eV round the gap, where the edges and the least direct gap lie.

```
 k-point     2 :       0.0000    0.0000    0.3333
  band No.  band energies     occupation
     49       0.1775      2.00000
     50       0.7149      2.00000
     51       4.4380      0.00000
     52       4.5605      0.00000
 k-point     1 :       0.0000    0.5000    0.0000
  band No.  band energies     occupation
     49       0.2353      2.00000
     50       0.5575      2.00000
     51       4.0835      0.00000
     52       4.4240      0.00000
```

So r²SCAN+rVV10 has the valence top at (0, 0, 0.333) and the conduction bottom at (0, 0.5, 0), and its gap is 4.0835 − 0.7149 = 3.369 eV. The least direct gap is 3.526 eV, at (0, 0.5, 0).

A semilocal functional tends to make gaps too narrow, so the levels were calculated again in the hybrid HSE06. A gap needs fewer k-points than a spectrum does. It was run at 500 eV on a 3×2×2 mesh, with the band edges' own points added at no weight where the mesh lacks them. r²SCAN was run first with the same settings and no rVV10, to give the starting orbitals and a gap to compare with.

```
 k-point     5 :       0.0000    0.0000    0.5000
  band No.  band energies     occupation
     49       0.1740      2.00000
     50       0.7795      2.00000
     51       4.5022      0.00000
     52       4.7354      0.00000
 k-point     3 :       0.0000    0.5000    0.0000
  band No.  band energies     occupation
     49       0.2487      2.00000
     50       0.5688      2.00000
     51       4.1481      0.00000
     52       4.4841      0.00000
```

Its gap is 4.1481 − 0.7795 = 3.369 eV, and its least direct gap among these few points 3.579 eV. The hybrid then took these settings and cycles.

```
ENCUT = 500
NBANDS = 72
GGA = PE
LHFCALC = True
HFSCREEN = 0.20787
PRECFOCK = Fast
```

```
       N       E                     dE             d eps       ncg     rms          rms(c)
DAV:   1    -0.126971983904E+03   -0.12697E+03   -0.26695E+00  1584   0.670E+00    0.211E+01
DAV:   2    -0.126997076888E+03   -0.25093E-01   -0.16758E-01  2296   0.182E+00    0.190E+01
DAV:   3    -0.126992112134E+03    0.49648E-02   -0.91427E-03  2104   0.459E-01    0.152E+01
DAV:   4    -0.126989334295E+03    0.27778E-02   -0.24347E-03  1704   0.200E-01    0.117E+01
DAV:   5    -0.126988161317E+03    0.11730E-02   -0.12726E-03  1504   0.135E-01    0.885E+00
DAV:   6    -0.126987668954E+03    0.49236E-03   -0.54543E-04  1240   0.922E-02    0.667E+00
DAV:   7    -0.126987453493E+03    0.21546E-03   -0.24390E-04  1008   0.815E-02
   1 F= -.12698745E+03 E0= -.12698745E+03  d E =-.381299E-23
```

These are its levels at every point that was run.

```
 k-point     1 :       0.0000    0.0000    0.0000
  band No.  band energies     occupation
     49      -0.0453      2.00000
     50       0.1853      2.00000
     51       4.4295      0.00000
     52       4.6292      0.00000
 k-point     2 :       0.3333    0.0000    0.0000
  band No.  band energies     occupation
     49      -0.1565      2.00000
     50       0.1386      2.00000
     51       4.5598      0.00000
     52       4.7079      0.00000
 k-point     3 :       0.0000    0.5000    0.0000
  band No.  band energies     occupation
     49      -0.1153      2.00000
     50       0.3839      2.00000
     51       4.2799      0.00000
     52       4.6538      0.00000
 k-point     4 :       0.3333    0.5000    0.0000
  band No.  band energies     occupation
     49      -0.1542      2.00000
     50       0.2031      2.00000
     51       4.6418      0.00000
     52       4.7380      0.00000
 k-point     5 :       0.0000    0.0000    0.5000
  band No.  band energies     occupation
     49      -0.1766      2.00000
     50       0.5457      2.00000
     51       4.6717      0.00000
     52       4.8779      0.00000
 k-point     6 :       0.3333    0.0000    0.5000
  band No.  band energies     occupation
     49      -0.1123      2.00000
     50       0.2323      2.00000
     51       4.5701      0.00000
     52       4.7384      0.00000
 k-point     7 :       0.0000    0.5000    0.5000
  band No.  band energies     occupation
     49      -0.0142      2.00000
     50       0.2892      2.00000
     51       4.7009      0.00000
     52       4.7254      0.00000
 k-point     8 :       0.3333    0.5000    0.5000
  band No.  band energies     occupation
     49      -0.0798      2.00000
     50       0.1950      2.00000
     51       4.4899      0.00000
     52       4.6171      0.00000
 k-point     9 :       0.0000    0.0000    0.3333
  band No.  band energies     occupation
     49      -0.1475      2.00000
     50       0.4831      2.00000
     51       4.6615      0.00000
     52       4.7561      0.00000
 k-point    10 :       0.0000    0.3333    0.0000
  band No.  band energies     occupation
     49      -0.0602      2.00000
     50       0.3503      2.00000
     51       4.3129      0.00000
     52       4.6625      0.00000
```

The valence top lies at (0, 0, 0.5) and the conduction bottom at (0, 0.5, 0), so the gap is 4.2799 − 0.5457 = 3.734 eV. Among these points the least direct gap is 3.896 eV, at (0, 0.5, 0). At the same settings the hybrid thus changes the gap by +0.366 eV. Those settings, with no rVV10, a lower cutoff and fewer points, take the gap from r²SCAN+rVV10's 3.369 to 3.369 eV, which no error bar here covers. Against the gap of the spectrum's own bands, HSE06's lies 3.7342 − 3.3686 = 0.3656 eV higher. Moving all their empty levels up by that puts their least direct gap at 3.526 + 0.366 = 3.89 eV.

For an error bar both were run again on a 2×2×1 mesh. First r²SCAN, then HSE06:

```
 k-point     5 :       0.0000    0.0000    0.3333
  band No.  band energies     occupation
     49       0.2008      2.00000
     50       0.7308      2.00000
     51       4.4925      0.00000
     52       4.6134      0.00000
 k-point     3 :       0.0000    0.5000    0.0000
  band No.  band energies     occupation
     49       0.2522      2.00000
     50       0.5744      2.00000
     51       4.1526      0.00000
     52       4.4854      0.00000
```

```
 k-point     5 :       0.0000    0.0000    0.3333
  band No.  band energies     occupation
     49      -0.1390      2.00000
     50       0.4892      2.00000
     51       4.6654      0.00000
     52       4.7572      0.00000
 k-point     3 :       0.0000    0.5000    0.0000
  band No.  band energies     occupation
     49      -0.1149      2.00000
     50       0.3800      2.00000
     51       4.2953      0.00000
     52       4.6612      0.00000
```

Here the gaps are 4.1526 − 0.7308 = 3.422 eV and 4.2953 − 0.4892 = 3.806 eV, so the hybrid's change is +0.384 eV. HSE06's gaps on the two meshes differ by |3.7342 − 3.8061| = 0.0719 eV.

Heavy atoms' orbitals make up part of the band edges, so r²SCAN was also run with spinors and spin–orbit coupling, self-consistently on a 2×2×2 mesh with the band edges' own points added. These are the edges without the coupling, and then with it, where each level holds one electron.

```
 k-point     5 :       0.0000    0.0000    0.5000
  band No.  band energies     occupation
     49       0.1778      2.00000
     50       0.7829      2.00000
     51       4.5012      0.00000
     52       4.7353      0.00000
 k-point     3 :       0.0000    0.5000    0.0000
  band No.  band energies     occupation
     49       0.2513      2.00000
     50       0.5705      2.00000
     51       4.1490      0.00000
     52       4.4831      0.00000
```

```
 k-point     5 :       0.0000    0.0000    0.5000
  band No.  band energies     occupation
     97       0.1759      1.00000
     98       0.1759      1.00000
     99       0.7794      1.00000
    100       0.7794      1.00000
    101       4.3171      0.00000
    102       4.3171      0.00000
    103       4.7376      0.00000
    104       4.7376      0.00000
 k-point     3 :       0.0000    0.5000    0.0000
  band No.  band energies     occupation
     97       0.2505      1.00000
     98       0.2505      1.00000
     99       0.5662      1.00000
    100       0.5662      1.00000
    101       4.0418      0.00000
    102       4.0418      0.00000
    103       4.4153      0.00000
    104       4.4153      0.00000
```

The gap goes from 4.1490 − 0.7829 = 3.366 eV to 4.0418 − 0.7794 = 3.262 eV, a change of -0.104 eV. Added to HSE06's gap, that gives 3.63 eV. The spectrum below leaves the coupling out.

#### Which transitions are allowed

A transition's oscillator strength along an axis is f = ΔE |r|² / (ħ²/2m), with r the dipole between its two states, read from VASP's file WAVEDER. It is added up over degenerate levels, for one spin. ħ²/2m is 3.810 eV Å². Here and below, physical constants are CODATA's. V1 is the highest filled band and C1 the lowest empty one. Here a transition counts as allowed if f reaches 0.05 along some axis, as forbidden if it stays under 0.001, and as weak in between. These are the lowest at the points of the further run, among those from at most the 11 highest filled bands to at most the 7 lowest empty ones, with r²SCAN+rVV10's own energies.

At (0, 0.5, 0):

| ΔE (eV) | From | To | r² along x, y, z (Å²) | f along x | f along y | f along z | Kind |
| --- | --- | --- | --- | --- | --- | --- | --- |
| 3.526 | V1 (Hg s 48% and H s 41%) | C1 (Hg p 38% and Al s 28%) | 0.0000, 0.0005, 0.0372 | 0.0000 | 0.0005 | 0.0345 | weak |
| 3.848 | V2 (H s 72% and Hg s 15%) | C1 (Hg p 38% and Al s 28%) | 0.0000, 0.0487, 0.0001 | 0.0000 | 0.0492 | 0.0001 | weak |
| 3.867 | V1 (Hg s 48% and H s 41%) | C2 (Hg p 60% and Cs d 26%) | 0.0173, 0.0029, 0.0038 | 0.0176 | 0.0030 | 0.0039 | weak |
| 3.949 | V1 (Hg s 48% and H s 41%) | C3 (Hg p 46%, Al s 21% and Cs d 11%) | 0.0002, 0.7153, 1.1176 | 0.0002 | 0.7415 | 1.1585 | allowed |
| 3.978 | V3 (H s 89%) | C1 (Hg p 38% and Al s 28%) | 0.0000, 0.0153, 0.0015 | 0.0000 | 0.0160 | 0.0015 | weak |
| 4.189 | V2 (H s 72% and Hg s 15%) | C2 (Hg p 60% and Cs d 26%) | 0.1512, 0.0006, 0.0000 | 0.1662 | 0.0007 | 0.0000 | allowed |
| 4.272 | V2 (H s 72% and Hg s 15%) | C3 (Hg p 46%, Al s 21% and Cs d 11%) | 0.0003, 0.2167, 0.0011 | 0.0004 | 0.2429 | 0.0012 | allowed |
| 4.319 | V3 (H s 89%) | C2 (Hg p 60% and Cs d 26%) | 0.1099, 0.0001, 0.0001 | 0.1246 | 0.0001 | 0.0001 | allowed |
| 4.401 | V3 (H s 89%) | C3 (Hg p 46%, Al s 21% and Cs d 11%) | 0.0004, 0.0216, 0.0231 | 0.0005 | 0.0250 | 0.0266 | weak |
| 4.429 | V1 (Hg s 48% and H s 41%) | C4 (Hg p 57% and Cs d 27%) | 0.5016, 0.0000, 0.0002 | 0.5830 | 0.0001 | 0.0002 | allowed |
| 4.581 | V4 (H s 53%, Hg s 27% and Al p 11%) | C1 (Hg p 38% and Al s 28%) | 0.0002, 0.0302, 0.9736 | 0.0002 | 0.0364 | 1.1707 | allowed |
| 4.751 | V2 (H s 72% and Hg s 15%) | C4 (Hg p 57% and Cs d 27%) | 0.2269, 0.0000, 0.0000 | 0.2829 | 0.0000 | 0.0000 | allowed |

At (0, 0, 0.333):

| ΔE (eV) | From | To | r² along x, y, z (Å²) | f along x | f along y | f along z | Kind |
| --- | --- | --- | --- | --- | --- | --- | --- |
| 3.723 | V1 (H s 63% and Hg s 28%) | C1 (Hg p 57% and Cs d 31%) | 0.1478, 0.0001, 0.0000 | 0.1444 | 0.0001 | 0.0000 | allowed |
| 3.846 | V1 (H s 63% and Hg s 28%) | C2 (Al s 30%, Hg p 30% and H s 11%) | 0.0000, 0.0621, 0.0550 | 0.0000 | 0.0626 | 0.0555 | allowed |
| 4.072 | V1 (H s 63% and Hg s 28%) | C3 (Hg p 58% and Al s 10%) | 0.0000, 0.4207, 0.2026 | 0.0000 | 0.4496 | 0.2165 | allowed |
| 4.260 | V2 (H s 65% and Hg s 21%) | C1 (Hg p 57% and Cs d 31%) | 0.0361, 0.0002, 0.0000 | 0.0404 | 0.0002 | 0.0000 | weak |
| 4.322 | V1 (H s 63% and Hg s 28%) | C4 (Al s 38%, H s 14% and Al p 13%) | 0.0042, 0.0074, 0.0102 | 0.0047 | 0.0083 | 0.0115 | weak |
| 4.329 | V1 (H s 63% and Hg s 28%) | C5 (Hg p 64% and Cs d 18%) | 0.3857, 0.0002, 0.0001 | 0.4383 | 0.0002 | 0.0001 | allowed |
| 4.383 | V2 (H s 65% and Hg s 21%) | C2 (Al s 30%, Hg p 30% and H s 11%) | 0.0000, 0.0982, 0.0265 | 0.0000 | 0.1130 | 0.0304 | allowed |
| 4.551 | V1 (H s 63% and Hg s 28%) | C6 (Hg p 32%, Al s 16%, H s 15%, Cs d 12% and Al p 10%) | 0.0001, 0.0378, 0.8009 | 0.0001 | 0.0451 | 0.9566 | allowed |
| 4.593 | V3 (H s 73% and Hg s 11%) | C1 (Hg p 57% and Cs d 31%) | 0.3259, 0.0001, 0.0000 | 0.3929 | 0.0001 | 0.0000 | allowed |
| 4.610 | V2 (H s 65% and Hg s 21%) | C3 (Hg p 58% and Al s 10%) | 0.0000, 0.4614, 0.3070 | 0.0000 | 0.5583 | 0.3714 | allowed |
| 4.691 | V4 (H s 71% and Hg s 12%) | C1 (Hg p 57% and Cs d 31%) | 0.4253, 0.0000, 0.0000 | 0.5237 | 0.0000 | 0.0000 | allowed |
| 4.716 | V3 (H s 73% and Hg s 11%) | C2 (Al s 30%, Hg p 30% and H s 11%) | 0.0001, 0.1330, 0.0887 | 0.0001 | 0.1647 | 0.1098 | allowed |

At (0, 0.333, 0):

| ΔE (eV) | From | To | r² along x, y, z (Å²) | f along x | f along y | f along z | Kind |
| --- | --- | --- | --- | --- | --- | --- | --- |
| 3.585 | V1 (Hg s 46% and H s 43%) | C1 (Hg p 40% and Al s 27%) | 0.0000, 0.0571, 0.0719 | 0.0000 | 0.0538 | 0.0677 | allowed |
| 3.821 | V2 (H s 76% and Hg s 13%) | C1 (Hg p 40% and Al s 27%) | 0.0000, 0.1528, 0.0279 | 0.0000 | 0.1532 | 0.0279 | allowed |
| 3.907 | V1 (Hg s 46% and H s 43%) | C2 (Hg p 60% and Cs d 27%) | 0.0476, 0.0006, 0.0007 | 0.0488 | 0.0006 | 0.0007 | weak |
| 4.018 | V3 (H s 86%) | C1 (Hg p 40% and Al s 27%) | 0.0000, 0.0419, 0.0062 | 0.0000 | 0.0442 | 0.0065 | weak |
| 4.024 | V1 (Hg s 46% and H s 43%) | C3 (Hg p 46% and Al s 20%) | 0.0001, 0.4880, 0.8211 | 0.0001 | 0.5155 | 0.8672 | allowed |
| 4.142 | V2 (H s 76% and Hg s 13%) | C2 (Hg p 60% and Cs d 27%) | 0.0390, 0.0004, 0.0000 | 0.0424 | 0.0004 | 0.0000 | weak |
| 4.260 | V2 (H s 76% and Hg s 13%) | C3 (Hg p 46% and Al s 20%) | 0.0000, 0.4692, 0.0455 | 0.0000 | 0.5246 | 0.0509 | allowed |
| 4.340 | V3 (H s 86%) | C2 (Hg p 60% and Cs d 27%) | 0.0936, 0.0000, 0.0000 | 0.1066 | 0.0000 | 0.0000 | allowed |
| 4.393 | V1 (Hg s 46% and H s 43%) | C4 (Hg p 57% and Cs d 28%) | 0.4721, 0.0000, 0.0002 | 0.5443 | 0.0000 | 0.0002 | allowed |
| 4.457 | V3 (H s 86%) | C3 (Hg p 46% and Al s 20%) | 0.0001, 0.0029, 0.0470 | 0.0001 | 0.0034 | 0.0550 | allowed |
| 4.530 | V4 (H s 55%, Hg s 25% and Al p 13%) | C1 (Hg p 40% and Al s 27%) | 0.0001, 0.0938, 0.7723 | 0.0001 | 0.1116 | 0.9184 | allowed |
| 4.628 | V2 (H s 76% and Hg s 13%) | C4 (Hg p 57% and Cs d 28%) | 0.2173, 0.0001, 0.0000 | 0.2639 | 0.0001 | 0.0000 | allowed |

At Γ:

| ΔE (eV) | From | To | r² along x, y, z (Å²) | f along x | f along y | f along z | Kind |
| --- | --- | --- | --- | --- | --- | --- | --- |
| 3.732 | V1 (H s 81%) | C1 (Hg p 41% and Al s 30%) | 0.0000, 0.1475, 0.0523 | 0.0000 | 0.1445 | 0.0513 | allowed |
| 3.909 | V1 (H s 81%) | C2 (Hg p 58% and Cs d 30%) | 0.0089, 0.0000, 0.0000 | 0.0092 | 0.0000 | 0.0000 | weak |
| 4.052 | V2 (Hg s 46% and H s 40%) | C1 (Hg p 41% and Al s 30%) | 0.0000, 0.0313, 0.0593 | 0.0000 | 0.0333 | 0.0631 | allowed |
| 4.187 | V1 (H s 81%) | C3 (Al s 35%, H s 18% and Hg p 15%) | 0.0000, 0.0517, 0.0075 | 0.0000 | 0.0568 | 0.0083 | allowed |
| 4.229 | V2 (Hg s 46% and H s 40%) | C2 (Hg p 58% and Cs d 30%) | 0.0001, 0.0000, 0.0000 | 0.0001 | 0.0000 | 0.0000 | forbidden |
| 4.243 | V1 (H s 81%) | C4 (Hg p 58%) | 0.0000, 0.0187, 0.2873 | 0.0000 | 0.0208 | 0.3199 | allowed |
| 4.344 | V3 (H s 55% and Hg s 30%) | C1 (Hg p 41% and Al s 30%) | 0.0003, 0.1476, 0.3331 | 0.0003 | 0.1683 | 0.3798 | allowed |
| 4.413 | V1 (H s 81%) | C5 (Hg p 62% and Cs d 26%) | 0.0479, 0.0000, 0.0000 | 0.0555 | 0.0000 | 0.0000 | allowed |
| 4.507 | V2 (Hg s 46% and H s 40%) | C3 (Al s 35%, H s 18% and Hg p 15%) | 0.0001, 0.3650, 0.0671 | 0.0001 | 0.4317 | 0.0794 | allowed |
| 4.521 | V3 (H s 55% and Hg s 30%) | C2 (Hg p 58% and Cs d 30%) | 0.6320, 0.0001, 0.0003 | 0.7499 | 0.0001 | 0.0003 | allowed |
| 4.562 | V2 (Hg s 46% and H s 40%) | C4 (Hg p 58%) | 0.0000, 0.2088, 0.3026 | 0.0000 | 0.2500 | 0.3623 | allowed |
| 4.627 | V4 (H s 74% and Al p 10%) | C1 (Hg p 41% and Al s 30%) | 0.0000, 0.1258, 0.0793 | 0.0001 | 0.1528 | 0.0963 | allowed |

The lowest transition, at (0, 0.5, 0), goes from Hg s 48% and H s 41% to Hg p 38% and Al s 28%. It is weak, with f = 0.034 along z. The lowest allowed one at the points listed lies 0.059 eV higher, at (0, 0.333, 0).

#### The spectrum

These are rows of VASP's imaginary part, every 0.1 eV and then every 0.5, on the 5×4×3 mesh, from just under the gap, before any shift.

```
  frequency dependent IMAGINARY DIELECTRIC FUNCTION (independent particle, no local field effects) density-density
     E(ev)      X         Y         Z        XY        YZ        ZX
    3.300000    0.000000    0.000000    0.000000    0.000000    0.000000    0.000000
    3.400000    0.000000    0.000000    0.000000    0.000000    0.000000    0.000000
    3.500000    0.000000    0.000000    0.000000    0.000000    0.000000    0.000000
    3.600000    0.008600    0.023046    0.014108    0.000591   -0.010078    0.001034
    3.700000    0.081633    0.219458    0.106306    0.008149   -0.041465   -0.002845
    3.800000    1.057996    1.906656    1.018333    0.002234   -0.770954   -0.003695
    3.900000    0.902086    1.771281    0.837749   -0.043159   -0.709951    0.007708
    4.000000    1.813801    2.671869    1.571547    0.080250   -1.569443   -0.056322
    4.100000    1.806337    5.611746    3.128268   -0.090361   -3.130958    0.049920
    4.200000    1.302851    2.618860    1.702786   -0.003485   -1.240767    0.110302
    4.300000    1.949031    5.081301    3.135752    0.034301   -2.536444   -0.002811
    4.400000    1.981985    3.452145    2.860664    0.000489   -1.629303   -0.006092
    4.500000    3.135122    4.304555    3.761264   -0.041803   -1.303809    0.033036
    4.600000    4.259565    3.050690    4.942180   -0.020202   -0.649774    0.134353
    4.700000    3.018006    1.834142    4.359719   -0.062466   -0.242537   -0.154289
    4.800000    4.878443    3.625377    6.223119    0.038213   -0.572180   -0.037479
    4.900000    3.366865    2.576497    5.635002    0.073412    0.519210    0.118775
    5.000000    3.558078    3.243321    4.610959    0.041324    0.304857    0.003825
    5.100000    3.904796    3.239920    4.080592   -0.013545    0.157281    0.113838
    5.200000    4.108309    4.208704    3.826719   -0.139318   -0.216144    0.014725
    5.300000    5.844532    3.805705    4.770923   -0.026370    0.048980    0.039898
    5.400000    5.280633    4.362281    4.028238    0.059958    1.100276    0.019910
    5.500000    4.166554    4.624430    4.133360   -0.102224    1.297307   -0.132786
    5.600000    5.568270    3.419309    3.524243   -0.027930    1.059931   -0.147748
    5.700000    7.771937    4.079181    3.231196   -0.084767    0.804194   -0.031721
    5.800000    7.156559    4.113869    3.338686   -0.049478    0.843415   -0.036944
    5.900000    5.295443    3.715131    3.190933   -0.013313    0.803623    0.009890
    6.000000    5.240304    3.818050    3.506336   -0.039901    0.840062    0.092707
    6.100000    6.890746    5.111939    4.734083    0.175133    0.404509   -0.236298
    6.200000    5.357058    5.120045    3.425231   -0.136202    0.641388   -0.041453
    6.300000    6.271062    4.959895    3.825773   -0.119846    1.091473    0.011112
    6.400000    6.211215    4.446678    3.687506    0.118948    0.576082    0.092650
    6.500000    4.383209    4.161017    3.226088    0.006572    0.424365    0.054752
    6.600000    4.828365    4.489402    3.999297   -0.019294    0.632300   -0.014597
    6.700000    4.703105    4.633383    4.409357    0.035463    0.897368    0.089017
    6.800000    4.427011    4.978526    3.865781    0.080014    0.482418    0.006987
    6.900000    4.679538    4.764604    4.057847    0.147794    0.282948   -0.012036
    7.000000    5.033008    4.746986    4.404564    0.064215    0.584609   -0.094446
    7.100000    6.015657    4.935912    4.427060   -0.086960    0.027295   -0.055996
    7.200000    4.061568    3.755622    3.989881   -0.198005   -0.047163   -0.050902
    7.300000    4.691634    4.539099    4.951037    0.023970    0.145646    0.042659
    7.400000    6.230979    5.303407    5.413417   -0.232553    0.079865    0.127792
    7.500000    4.603932    4.247510    4.246391   -0.081988    0.147979    0.048878
    7.600000    4.839469    5.033345    4.405708    0.068046    0.421923   -0.079703
    7.700000    3.442734    4.306573    3.681759    0.029153    0.352380    0.015110
    7.800000    3.487452    4.563605    3.691277    0.007137    0.175342    0.002281
    7.900000    3.123967    4.407374    3.119909   -0.072674    0.085305   -0.007547
    8.000000    3.396038    4.678765    3.394268    0.017711    0.102433   -0.007907
    8.100000    4.067009    4.873226    4.248895    0.068278    0.179014   -0.012447
    8.200000    3.591370    4.728289    3.860180    0.068642    0.248692    0.038051
    8.300000    4.026928    4.602628    4.169862   -0.035976    0.418287   -0.008810
    8.400000    3.648554    4.460051    4.125315   -0.089917    0.261576    0.050709
    8.500000    3.957268    4.718780    4.700390    0.020410    0.159043    0.049576
    8.600000    3.466489    4.302800    4.560719   -0.027268    0.031958   -0.008411
    8.700000    3.168734    3.931670    4.104692    0.028739   -0.001268   -0.055480
    8.800000    3.169736    3.885008    3.990052   -0.021306   -0.042886    0.033021
    8.900000    3.208308    3.811860    3.994023    0.072927    0.003654   -0.071308
    9.000000    3.439298    3.382127    3.813013   -0.029041    0.198560   -0.074931
    9.100000    3.405987    3.364208    3.811069   -0.038968    0.152767   -0.022745
    9.200000    3.152435    3.254911    3.713483    0.012751    0.328116   -0.019549
    9.300000    2.919829    2.941980    3.640900    0.024513    0.375580    0.008651
    9.400000    2.733788    2.690340    3.478063    0.019580    0.274266    0.049503
    9.500000    2.677579    2.510689    3.085611   -0.001669    0.166321    0.061783
    9.600000    2.843476    2.509369    3.012947    0.002729    0.078031   -0.005740
    9.700000    2.640787    2.553102    3.064684   -0.010111    0.227820    0.016391
    9.800000    2.530786    2.267724    2.701887   -0.050909    0.084231    0.043095
    9.900000    2.581740    2.235133    2.684671   -0.011685    0.040239    0.004519
   10.000000    2.633992    2.017578    2.492110   -0.024296    0.042493   -0.096084
   10.100000    2.258149    2.058768    2.314765    0.027577    0.011414   -0.007097
   10.200000    2.093239    2.007378    2.444280    0.010057   -0.023365   -0.002340
   10.300000    2.201285    2.001019    2.409809    0.004149    0.050414    0.016211
   10.400000    2.081574    1.812296    2.200138    0.005658   -0.055752    0.018585
   10.500000    1.967710    1.779980    2.156609   -0.016219   -0.085175    0.015167
   10.600000    1.746682    1.586956    2.051926   -0.013764   -0.068891   -0.018619
   10.700000    1.677499    1.585095    2.053348   -0.010454   -0.085639    0.002611
   10.800000    1.742935    1.660323    1.964984    0.019087   -0.166854   -0.005221
   10.900000    1.639912    1.504032    1.836640    0.000496   -0.182657    0.010237
   11.000000    1.698013    1.543279    1.732673    0.010148   -0.197290    0.008927
   11.100000    1.586740    1.550791    1.598579   -0.015870   -0.156849    0.021557
   11.200000    1.663132    1.758267    1.527199   -0.000046   -0.005950   -0.004910
   11.300000    1.624794    1.838392    1.561850    0.005409   -0.024372   -0.005327
   11.400000    1.732249    1.780539    1.534797   -0.001762   -0.019363    0.009559
   11.500000    1.615550    1.963231    1.663221   -0.005458    0.081011    0.005077
   11.600000    1.722258    1.785262    1.624771   -0.001283    0.152452   -0.027472
   11.700000    1.871864    1.654594    1.612969    0.010274    0.042015    0.001505
   11.800000    1.899065    1.423513    1.509419    0.005199   -0.038733   -0.003175
   11.900000    1.975811    1.588624    1.554905   -0.003917    0.004009    0.017272
   12.000000    1.450527    1.432937    1.457362   -0.015501    0.015523    0.004260
   12.100000    1.413166    1.563295    1.586221    0.001890   -0.026094    0.033580
   12.200000    1.478145    1.538891    1.462261    0.016075   -0.040750    0.018992
   12.300000    1.461271    1.557136    1.443850   -0.017294    0.000943   -0.009932
   12.400000    1.575177    1.444473    1.396541    0.003337    0.005401   -0.051629
   12.500000    1.505794    1.382614    1.410965    0.006113   -0.015294   -0.005307
   12.600000    1.502484    1.293581    1.382210   -0.002881   -0.071098    0.007281
   12.700000    1.368613    1.335582    1.469285   -0.029593    0.026443    0.002989
   12.800000    1.263701    1.328650    1.390894   -0.014131   -0.078050    0.004941
   12.900000    1.207156    1.293972    1.312950    0.015931   -0.014868    0.020556
   13.000000    1.150165    1.325724    1.369311    0.034919    0.017977    0.009877
   13.100000    1.248029    1.276179    1.298906    0.007037   -0.007389   -0.004538
   13.200000    1.166316    1.410946    1.393532   -0.001928   -0.066180   -0.016625
   13.300000    1.213743    1.417390    1.427707   -0.004864   -0.059795   -0.009236
   13.400000    1.194886    1.533531    1.454714   -0.019959   -0.090154   -0.024601
   13.500000    1.225247    1.597646    1.444416    0.003066   -0.107508    0.002967
   14.000000    1.374480    1.513307    1.384497    0.022919    0.003056   -0.029198
   14.500000    1.266957    1.335801    1.352303   -0.024567   -0.116153    0.000016
   15.000000    1.163832    1.289667    1.298525    0.014782   -0.092509   -0.023275
   15.500000    0.987023    0.992765    1.066290    0.007597   -0.004853   -0.002708
   16.000000    1.007076    0.909111    0.941402    0.000243   -0.055141    0.003745
   16.500000    0.980621    0.941179    0.862066    0.028831    0.032552   -0.015996
   17.000000    0.844954    0.784509    0.786848   -0.015326    0.028351    0.002739
   17.500000    0.754403    0.728540    0.717780    0.013325    0.037835    0.004140
   18.000000    0.587257    0.583386    0.629473    0.005190    0.014475    0.007108
   18.500000    0.605249    0.515089    0.543329    0.001195   -0.000074    0.008233
   19.000000    0.540570    0.434377    0.482099   -0.001228    0.007177   -0.002900
   19.500000    0.388431    0.400606    0.433943    0.001345   -0.004698    0.005630
   20.000000    0.358571    0.351348    0.373773   -0.005672    0.014470   -0.000366
   20.500000    0.330778    0.328932    0.352049   -0.001820    0.017566   -0.002201
   21.000000    0.292014    0.314926    0.316921    0.002211   -0.001824   -0.000630
   21.500000    0.285098    0.302085    0.325077    0.003210   -0.000950    0.001825
   22.000000    0.269103    0.285913    0.307719   -0.003942   -0.013131   -0.002790
   22.500000    0.274971    0.319285    0.301541   -0.005743   -0.015783    0.002975
   23.000000    0.274037    0.276052    0.275422    0.003564   -0.015407   -0.001008
   23.500000    0.283027    0.280624    0.275933   -0.003191   -0.000182    0.004306
   24.000000    0.271627    0.264366    0.262800   -0.002503   -0.012355    0.004038
   24.500000    0.248354    0.248266    0.249078   -0.003521    0.000258   -0.001143
```

Every transition under 30 eV was moved up by the 0.366 eV that brings the gap to HSE06's, with its dipole kept, and ε₁ was found again. That takes the mean static permittivity from 3.98 to 3.83, with principal values from 3.77 to 3.86.

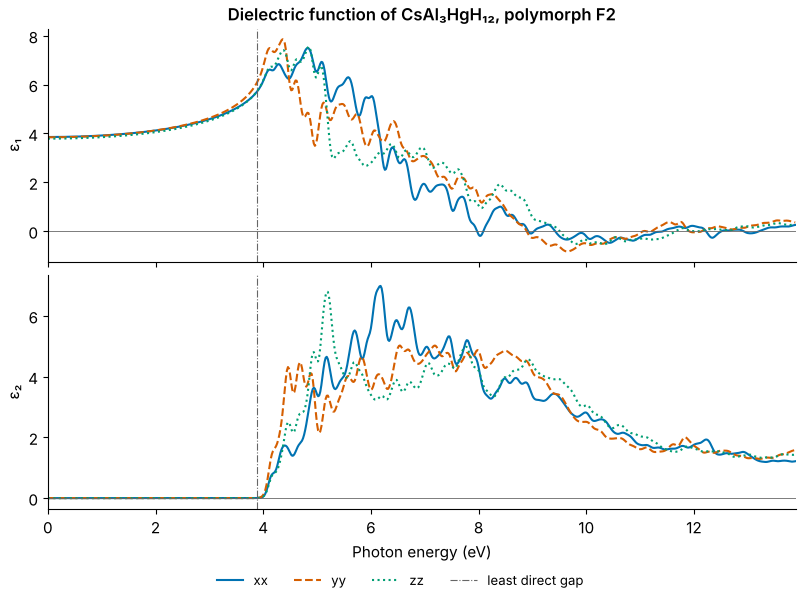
The real (top) and imaginary (bottom) diagonal parts of the dielectric tensor from independent transitions in r²SCAN+rVV10, moved up by 0.37 eV to HSE06's gap, smoothed by 0.05 eV.

The table gives the tensor that results, in the axes above, each value as a mean over 0.02 eV. The complex index is n + ik = √ε, the absorption coefficient is α = 4πk/λ, and the reflectance face on is |(√ε − 1)/(√ε + 1)|². In the table n, k and α are those of the mean of the tensor's diagonal, and R is the mean over its three principal polarisations.

| Energy (eV) | ε₁ xx | ε₁ yy | ε₁ zz | ε₁ xy | ε₁ xz | ε₁ yz | ε₂ xx | ε₂ yy | ε₂ zz | ε₂ xy | ε₂ xz | ε₂ yz | n | k | α (1/µm) | R (%) |
| --- | --- | --- | --- | --- | --- | --- | --- | --- | --- | --- | --- | --- | --- | --- | --- | --- |
| 0.0 | 3.85 | 3.84 | 3.79 | 0.00 | 0.00 | -0.04 | 0.00 | 0.00 | 0.00 | 0.00 | 0.00 | 0.00 | 1.957 | 0.000 | 0.00 | 10.5 |
| 0.5 | 3.87 | 3.86 | 3.80 | 0.00 | 0.00 | -0.04 | 0.00 | 0.00 | 0.00 | 0.00 | 0.00 | 0.00 | 1.960 | 0.000 | 0.00 | 10.5 |
| 1.0 | 3.92 | 3.91 | 3.85 | 0.00 | 0.00 | -0.04 | 0.00 | 0.00 | 0.00 | 0.00 | 0.00 | 0.00 | 1.972 | 0.000 | 0.00 | 10.7 |
| 1.5 | 4.00 | 3.99 | 3.93 | 0.00 | 0.00 | -0.05 | 0.00 | 0.00 | 0.00 | 0.00 | 0.00 | 0.00 | 1.993 | 0.000 | 0.00 | 11.0 |
| 2.0 | 4.12 | 4.12 | 4.05 | 0.00 | 0.00 | -0.07 | 0.00 | 0.00 | 0.00 | 0.00 | 0.00 | 0.00 | 2.025 | 0.000 | 0.00 | 11.5 |
| 2.5 | 4.31 | 4.32 | 4.24 | 0.00 | 0.00 | -0.09 | 0.00 | 0.00 | 0.00 | 0.00 | 0.00 | 0.00 | 2.071 | 0.000 | 0.00 | 12.2 |
| 2.9 | 4.52 | 4.56 | 4.46 | 0.00 | 0.00 | -0.13 | 0.00 | 0.00 | 0.00 | 0.00 | 0.00 | 0.00 | 2.124 | 0.000 | 0.00 | 12.9 |
| 3.0 | 4.58 | 4.63 | 4.52 | 0.00 | 0.00 | -0.14 | 0.00 | 0.00 | 0.00 | 0.00 | 0.00 | 0.00 | 2.140 | 0.000 | 0.00 | 13.2 |
| 3.1 | 4.65 | 4.71 | 4.60 | 0.00 | 0.00 | -0.16 | 0.00 | 0.00 | 0.00 | 0.00 | 0.00 | 0.00 | 2.158 | 0.000 | 0.00 | 13.4 |
| 3.2 | 4.73 | 4.81 | 4.68 | 0.00 | 0.00 | -0.18 | 0.00 | 0.00 | 0.00 | 0.00 | 0.00 | 0.00 | 2.177 | 0.000 | 0.00 | 13.7 |
| 3.3 | 4.82 | 4.91 | 4.77 | 0.00 | 0.00 | -0.20 | 0.00 | 0.00 | 0.00 | 0.00 | 0.00 | 0.00 | 2.199 | 0.000 | 0.00 | 14.0 |
| 3.4 | 4.92 | 5.03 | 4.88 | 0.00 | 0.00 | -0.22 | 0.00 | 0.00 | 0.00 | 0.00 | 0.00 | 0.00 | 2.223 | 0.000 | 0.00 | 14.4 |
| 3.5 | 5.03 | 5.17 | 5.00 | 0.00 | 0.00 | -0.25 | 0.00 | 0.00 | 0.00 | 0.00 | 0.00 | 0.00 | 2.251 | 0.000 | 0.00 | 14.8 |
| 3.6 | 5.16 | 5.33 | 5.14 | 0.00 | 0.00 | -0.30 | 0.00 | 0.00 | 0.00 | 0.00 | 0.00 | 0.00 | 2.282 | 0.000 | 0.00 | 15.3 |
| 3.7 | 5.32 | 5.53 | 5.30 | 0.00 | 0.00 | -0.35 | 0.00 | 0.00 | 0.00 | 0.00 | 0.00 | 0.00 | 2.320 | 0.000 | 0.00 | 15.8 |
| 3.8 | 5.50 | 5.78 | 5.50 | 0.00 | 0.00 | -0.42 | 0.00 | 0.00 | 0.00 | 0.00 | 0.00 | 0.00 | 2.365 | 0.000 | 0.00 | 16.4 |
| 3.9 | 5.74 | 6.13 | 5.76 | 0.00 | 0.00 | -0.53 | 0.00 | 0.00 | 0.00 | 0.00 | 0.00 | 0.00 | 2.424 | 0.000 | 0.00 | 17.3 |
| 4.0 | 6.10 | 6.68 | 6.13 | 0.01 | 0.00 | -0.71 | 0.02 | 0.05 | 0.03 | 0.00 | 0.00 | -0.02 | 2.511 | 0.007 | 0.27 | 18.4 |
| 4.1 | 6.85 | 7.83 | 6.84 | 0.01 | -0.01 | -1.16 | 0.47 | 0.71 | 0.31 | 0.04 | -0.04 | -0.11 | 2.679 | 0.093 | 3.85 | 20.7 |
| 4.2 | 6.36 | 7.00 | 6.53 | -0.01 | 0.01 | -0.91 | 0.72 | 1.59 | 0.83 | 0.01 | 0.01 | -0.69 | 2.583 | 0.202 | 8.62 | 19.7 |
| 4.3 | 7.07 | 7.56 | 7.21 | 0.07 | -0.02 | -1.35 | 1.49 | 2.10 | 1.10 | 0.00 | -0.01 | -1.00 | 2.713 | 0.288 | 12.57 | 21.6 |
| 4.4 | 6.42 | 8.27 | 7.66 | -0.06 | 0.06 | -1.43 | 1.71 | 3.35 | 1.97 | 0.03 | -0.05 | -1.95 | 2.762 | 0.425 | 18.93 | 22.8 |
| 4.5 | 6.03 | 4.82 | 6.08 | 0.03 | 0.06 | 0.82 | 1.43 | 4.48 | 2.57 | -0.10 | 0.12 | -2.44 | 2.445 | 0.578 | 26.37 | 21.7 |
| 4.6 | 6.90 | 6.76 | 7.37 | 0.05 | -0.07 | -0.17 | 1.46 | 3.41 | 2.13 | 0.03 | 0.07 | -1.65 | 2.683 | 0.435 | 20.27 | 22.4 |
| 4.7 | 6.78 | 4.79 | 6.62 | -0.03 | -0.03 | 1.21 | 1.78 | 4.92 | 2.75 | 0.06 | -0.01 | -2.29 | 2.539 | 0.620 | 29.52 | 23.3 |
| 4.8 | 7.52 | 4.87 | 7.36 | -0.04 | -0.03 | 1.46 | 2.45 | 3.03 | 2.90 | 0.01 | -0.04 | -1.17 | 2.621 | 0.533 | 25.94 | 22.5 |
| 4.9 | 7.41 | 4.26 | 7.80 | 0.01 | 0.00 | 1.53 | 3.65 | 5.08 | 5.30 | 0.02 | -0.04 | -1.93 | 2.692 | 0.868 | 43.13 | 26.3 |
| 5.0 | 6.02 | 3.56 | 5.98 | -0.02 | -0.11 | 1.82 | 3.11 | 1.76 | 3.86 | -0.05 | -0.08 | -0.26 | 2.359 | 0.617 | 31.25 | 19.0 |
| 5.1 | 7.49 | 5.60 | 7.75 | 0.08 | 0.15 | 1.37 | 4.01 | 2.46 | 6.27 | -0.05 | -0.04 | -0.33 | 2.746 | 0.774 | 39.99 | 24.7 |
| 5.2 | 5.43 | 4.56 | 4.93 | 0.06 | 0.11 | 2.06 | 5.16 | 3.95 | 7.68 | 0.08 | -0.01 | -0.30 | 2.496 | 1.121 | 59.07 | 26.2 |
| 5.3 | 5.20 | 4.60 | 2.58 | -0.05 | -0.02 | 1.15 | 3.62 | 2.66 | 4.99 | 0.11 | 0.10 | 0.26 | 2.203 | 0.852 | 45.78 | 20.7 |
| 5.4 | 6.06 | 5.13 | 3.24 | -0.10 | 0.06 | 1.03 | 3.85 | 3.43 | 4.61 | 0.04 | 0.04 | 0.26 | 2.349 | 0.843 | 46.15 | 21.8 |
| 5.5 | 5.97 | 5.40 | 3.23 | -0.07 | -0.07 | 0.85 | 3.96 | 3.78 | 4.05 | 0.02 | 0.08 | 0.01 | 2.358 | 0.833 | 46.42 | 21.7 |
| 5.6 | 6.38 | 4.44 | 3.65 | 0.01 | -0.04 | 1.30 | 4.98 | 4.14 | 4.02 | -0.11 | -0.01 | -0.19 | 2.381 | 0.920 | 52.19 | 22.9 |
| 5.7 | 5.17 | 4.63 | 2.96 | 0.03 | -0.08 | 1.85 | 5.89 | 3.51 | 4.90 | 0.02 | 0.07 | 0.37 | 2.307 | 1.033 | 59.69 | 23.8 |
| 5.8 | 4.36 | 4.61 | 3.04 | -0.09 | -0.13 | 1.35 | 4.68 | 5.00 | 4.22 | -0.05 | -0.09 | 1.15 | 2.250 | 1.030 | 60.53 | 22.4 |
| 5.9 | 6.00 | 3.40 | 2.52 | 0.04 | -0.03 | 0.74 | 5.03 | 4.40 | 3.66 | -0.02 | -0.17 | 1.16 | 2.222 | 0.982 | 58.72 | 21.5 |
| 6.0 | 5.35 | 3.75 | 2.65 | 0.04 | 0.12 | 0.36 | 4.82 | 3.29 | 3.48 | -0.07 | -0.06 | 1.05 | 2.170 | 0.890 | 54.10 | 19.6 |
| 6.1 | 3.63 | 3.99 | 3.03 | 0.09 | 0.04 | 0.37 | 6.90 | 4.21 | 3.23 | -0.07 | 0.02 | 0.68 | 2.180 | 1.097 | 67.81 | 22.4 |
| 6.2 | 3.11 | 3.67 | 3.16 | 0.05 | 0.07 | 0.35 | 7.75 | 4.07 | 3.54 | 0.13 | -0.10 | 0.84 | 2.169 | 1.180 | 74.16 | 23.5 |
| 6.3 | 2.66 | 3.79 | 3.37 | -0.04 | 0.09 | 0.31 | 4.69 | 3.30 | 2.99 | -0.01 | 0.02 | 0.70 | 2.023 | 0.904 | 57.75 | 18.9 |
| 6.4 | 3.56 | 4.49 | 3.58 | 0.06 | -0.08 | 0.18 | 5.40 | 4.04 | 3.63 | -0.01 | 0.01 | 0.79 | 2.203 | 0.989 | 64.14 | 21.6 |
| 6.5 | 2.62 | 4.18 | 2.81 | -0.12 | 0.03 | 0.22 | 5.84 | 5.15 | 3.91 | 0.01 | -0.02 | 0.60 | 2.134 | 1.163 | 76.64 | 23.6 |
| 6.6 | 3.00 | 3.14 | 3.16 | -0.03 | 0.06 | 0.35 | 5.19 | 4.72 | 3.26 | -0.21 | -0.07 | 0.71 | 2.058 | 1.067 | 71.37 | 21.3 |
| 6.7 | 2.55 | 3.14 | 3.27 | 0.20 | 0.10 | -0.06 | 6.58 | 5.25 | 4.05 | 0.02 | 0.07 | 1.17 | 2.128 | 1.243 | 84.42 | 24.7 |
| 6.8 | 1.13 | 2.93 | 3.04 | 0.04 | 0.03 | -0.16 | 5.46 | 4.45 | 3.65 | 0.12 | 0.08 | 0.51 | 1.932 | 1.169 | 80.59 | 23.0 |
| 6.9 | 1.85 | 3.12 | 3.51 | -0.02 | -0.04 | 0.09 | 4.47 | 4.44 | 3.68 | 0.01 | 0.10 | 0.66 | 1.985 | 1.056 | 73.88 | 21.1 |
| 7.0 | 2.40 | 3.21 | 3.54 | 0.04 | 0.01 | 0.08 | 4.45 | 4.53 | 4.21 | -0.05 | -0.02 | 0.75 | 2.050 | 1.073 | 76.11 | 21.6 |
| 7.1 | 1.55 | 2.94 | 2.65 | 0.08 | -0.04 | -0.37 | 4.77 | 4.85 | 4.62 | 0.11 | 0.11 | 0.90 | 1.961 | 1.211 | 87.12 | 23.6 |
| 7.2 | 1.95 | 2.49 | 2.76 | 0.03 | -0.06 | -0.46 | 4.58 | 5.25 | 3.99 | 0.09 | 0.02 | 0.52 | 1.949 | 1.182 | 86.27 | 22.9 |
| 7.3 | 1.86 | 2.12 | 2.79 | -0.13 | -0.09 | -0.23 | 4.81 | 4.49 | 4.07 | 0.11 | 0.01 | 0.42 | 1.904 | 1.171 | 86.63 | 22.5 |
| 7.4 | 1.66 | 2.08 | 2.50 | -0.11 | -0.02 | -0.63 | 5.12 | 4.86 | 4.59 | 0.08 | -0.21 | 0.41 | 1.919 | 1.265 | 94.89 | 24.4 |
| 7.5 | 0.13 | 1.42 | 2.25 | -0.14 | 0.06 | -0.43 | 5.50 | 4.78 | 4.64 | -0.03 | -0.05 | 0.04 | 1.788 | 1.390 | 105.70 | 26.8 |
| 7.6 | 1.44 | 2.49 | 2.72 | 0.06 | 0.08 | -0.12 | 4.27 | 4.11 | 4.18 | -0.12 | -0.03 | 0.02 | 1.864 | 1.123 | 86.52 | 21.5 |
| 7.7 | 1.31 | 2.05 | 2.11 | -0.08 | 0.06 | -0.13 | 4.44 | 4.32 | 4.77 | 0.00 | 0.06 | 0.11 | 1.828 | 1.233 | 96.26 | 23.3 |
| 7.8 | 0.56 | 1.69 | 1.40 | 0.08 | 0.00 | -0.08 | 5.46 | 4.97 | 5.09 | -0.22 | 0.15 | 0.10 | 1.807 | 1.432 | 113.18 | 27.3 |
| 7.9 | 0.45 | 1.97 | 1.28 | 0.16 | -0.14 | 0.07 | 4.55 | 4.52 | 4.15 | 0.06 | 0.02 | 0.19 | 1.704 | 1.293 | 103.54 | 24.5 |
| 8.0 | -0.38 | 1.33 | 1.00 | 0.04 | 0.03 | -0.12 | 4.51 | 5.13 | 4.36 | 0.04 | -0.07 | 0.34 | 1.637 | 1.425 | 115.58 | 27.6 |
| 8.1 | 0.16 | 1.25 | 1.04 | 0.03 | 0.01 | -0.24 | 3.36 | 4.01 | 3.48 | 0.04 | 0.04 | 0.29 | 1.504 | 1.202 | 98.72 | 22.4 |
| 8.2 | 0.33 | 1.36 | 1.14 | -0.03 | -0.04 | -0.19 | 3.31 | 4.47 | 3.55 | 0.00 | -0.05 | 0.21 | 1.555 | 1.214 | 100.90 | 22.5 |
| 8.3 | 1.04 | 1.53 | 1.69 | 0.07 | 0.01 | -0.09 | 3.57 | 4.78 | 3.39 | -0.01 | -0.01 | 0.14 | 1.672 | 1.171 | 98.52 | 21.4 |
| 8.4 | 1.12 | 1.20 | 2.05 | 0.03 | 0.01 | -0.02 | 3.56 | 4.76 | 3.76 | 0.01 | -0.03 | 0.13 | 1.694 | 1.188 | 101.18 | 21.9 |
| 8.5 | 0.52 | 0.90 | 1.43 | 0.02 | 0.03 | -0.03 | 4.16 | 4.92 | 3.99 | 0.08 | 0.01 | 0.21 | 1.644 | 1.324 | 114.09 | 24.9 |
| 8.6 | 0.79 | 0.64 | 1.81 | -0.09 | -0.03 | 0.02 | 3.67 | 4.69 | 4.15 | 0.05 | -0.01 | 0.34 | 1.642 | 1.270 | 110.71 | 23.7 |
| 8.7 | 0.50 | 0.49 | 1.49 | -0.07 | 0.04 | -0.24 | 4.03 | 4.70 | 4.18 | -0.08 | 0.04 | 0.37 | 1.613 | 1.333 | 117.54 | 25.2 |
| 8.8 | 0.36 | 0.32 | 1.42 | 0.05 | 0.02 | -0.37 | 3.59 | 4.37 | 4.19 | -0.01 | 0.06 | 0.12 | 1.551 | 1.305 | 116.41 | 24.8 |
| 8.9 | 0.10 | -0.02 | 1.00 | 0.00 | -0.08 | -0.28 | 3.95 | 4.64 | 4.71 | -0.01 | 0.01 | 0.14 | 1.550 | 1.429 | 128.90 | 27.7 |
| 9.0 | -0.12 | -0.36 | 0.44 | 0.03 | -0.04 | -0.20 | 3.26 | 4.11 | 4.53 | -0.01 | -0.01 | 0.07 | 1.405 | 1.411 | 128.67 | 27.9 |
| 9.1 | 0.17 | -0.17 | 0.50 | -0.01 | 0.04 | -0.18 | 3.28 | 4.01 | 4.12 | 0.01 | 0.02 | -0.02 | 1.409 | 1.349 | 124.46 | 26.2 |
| 9.2 | 0.19 | -0.34 | 0.39 | 0.05 | -0.08 | -0.02 | 3.18 | 3.93 | 4.00 | 0.04 | 0.01 | 0.00 | 1.376 | 1.346 | 125.52 | 26.2 |
| 9.3 | 0.35 | -0.59 | 0.35 | -0.04 | -0.03 | 0.12 | 3.29 | 3.67 | 3.98 | 0.05 | -0.13 | 0.11 | 1.357 | 1.343 | 126.60 | 26.4 |
| 9.4 | 0.10 | -0.48 | 0.25 | -0.02 | 0.06 | -0.03 | 3.45 | 3.40 | 3.96 | -0.06 | -0.07 | 0.20 | 1.333 | 1.350 | 128.63 | 26.8 |
| 9.5 | -0.21 | -0.60 | 0.10 | 0.03 | 0.04 | 0.05 | 3.33 | 3.51 | 4.04 | -0.04 | 0.00 | 0.24 | 1.303 | 1.391 | 133.96 | 28.2 |
| 9.6 | -0.34 | -0.82 | -0.18 | 0.02 | 0.05 | -0.08 | 3.08 | 3.20 | 3.75 | 0.02 | -0.02 | 0.34 | 1.209 | 1.383 | 134.52 | 28.9 |
| 9.7 | -0.33 | -0.80 | -0.36 | -0.01 | 0.05 | -0.26 | 2.79 | 2.80 | 3.62 | 0.00 | 0.02 | 0.30 | 1.143 | 1.342 | 131.94 | 28.5 |
| 9.8 | -0.24 | -0.72 | -0.63 | 0.00 | 0.03 | -0.33 | 2.69 | 2.58 | 3.31 | 0.04 | 0.07 | 0.22 | 1.091 | 1.310 | 130.17 | 28.2 |
| 9.9 | -0.07 | -0.54 | -0.44 | -0.01 | -0.03 | -0.30 | 2.76 | 2.54 | 3.02 | 0.02 | 0.03 | 0.10 | 1.106 | 1.254 | 125.82 | 26.4 |
| 10.0 | -0.19 | -0.48 | -0.29 | -0.03 | -0.01 | -0.20 | 2.95 | 2.56 | 3.15 | -0.03 | 0.02 | 0.08 | 1.136 | 1.271 | 128.80 | 26.5 |
| 10.1 | -0.33 | -0.63 | -0.59 | -0.03 | 0.00 | -0.30 | 2.49 | 2.33 | 2.83 | -0.03 | 0.00 | 0.13 | 1.022 | 1.250 | 127.91 | 27.6 |
| 10.2 | -0.18 | -0.47 | -0.38 | 0.02 | -0.03 | -0.26 | 2.56 | 2.23 | 2.75 | -0.04 | 0.05 | 0.09 | 1.049 | 1.200 | 124.06 | 25.6 |
| 10.3 | -0.31 | -0.62 | -0.58 | 0.04 | -0.05 | -0.26 | 2.62 | 2.18 | 2.67 | 0.02 | -0.02 | 0.00 | 1.010 | 1.234 | 128.78 | 27.5 |
| 10.4 | -0.50 | -0.39 | -0.47 | 0.02 | 0.02 | -0.28 | 2.46 | 1.94 | 2.36 | 0.03 | -0.04 | 0.04 | 0.960 | 1.173 | 123.69 | 26.4 |
| 10.5 | -0.42 | -0.28 | -0.27 | 0.00 | 0.01 | -0.26 | 2.14 | 1.89 | 2.20 | 0.03 | -0.02 | -0.05 | 0.943 | 1.102 | 117.27 | 24.5 |
| 10.6 | -0.26 | -0.24 | -0.27 | -0.02 | 0.03 | -0.20 | 2.05 | 1.97 | 2.42 | -0.01 | 0.01 | -0.07 | 0.975 | 1.100 | 118.16 | 23.8 |
| 10.7 | -0.34 | -0.36 | -0.45 | 0.00 | 0.00 | -0.27 | 2.21 | 1.95 | 2.36 | 0.01 | 0.02 | 0.04 | 0.955 | 1.138 | 123.42 | 25.3 |
| 10.8 | -0.35 | -0.27 | -0.39 | -0.03 | 0.00 | -0.24 | 2.09 | 1.73 | 2.11 | -0.01 | 0.02 | -0.10 | 0.913 | 1.082 | 118.46 | 24.5 |
| 10.9 | -0.44 | -0.23 | -0.37 | 0.00 | -0.03 | -0.20 | 1.86 | 1.70 | 2.15 | -0.01 | 0.00 | -0.10 | 0.891 | 1.068 | 118.02 | 24.5 |
| 11.0 | -0.24 | -0.08 | -0.33 | 0.00 | 0.00 | -0.20 | 1.80 | 1.61 | 2.05 | -0.02 | -0.02 | -0.09 | 0.899 | 1.012 | 112.82 | 22.3 |
| 11.1 | -0.08 | 0.07 | -0.30 | 0.02 | 0.00 | -0.22 | 1.81 | 1.76 | 2.08 | -0.01 | -0.02 | -0.15 | 0.944 | 0.996 | 112.05 | 21.0 |
| 11.2 | -0.17 | -0.08 | -0.39 | 0.00 | 0.02 | -0.12 | 1.66 | 1.55 | 1.93 | 0.01 | 0.02 | -0.11 | 0.870 | 0.985 | 111.83 | 22.0 |
| 11.3 | -0.01 | 0.15 | -0.29 | 0.01 | 0.01 | -0.11 | 1.65 | 1.50 | 1.81 | 0.01 | 0.02 | -0.21 | 0.897 | 0.923 | 105.76 | 19.4 |
| 11.4 | -0.06 | 0.21 | -0.30 | -0.02 | 0.00 | -0.01 | 1.63 | 1.52 | 1.64 | 0.00 | 0.02 | -0.19 | 0.879 | 0.908 | 104.88 | 19.3 |
| 11.5 | 0.09 | 0.36 | -0.17 | 0.00 | -0.02 | 0.09 | 1.58 | 1.59 | 1.61 | -0.01 | 0.02 | -0.09 | 0.919 | 0.866 | 100.93 | 17.3 |
| 11.6 | 0.10 | 0.34 | -0.09 | 0.01 | -0.01 | 0.01 | 1.63 | 1.83 | 1.50 | 0.00 | -0.01 | 0.01 | 0.942 | 0.876 | 102.97 | 17.3 |
| 11.7 | 0.20 | 0.23 | 0.02 | 0.00 | 0.00 | -0.02 | 1.64 | 1.60 | 1.54 | 0.01 | -0.01 | -0.05 | 0.937 | 0.852 | 100.98 | 16.4 |
| 11.8 | 0.14 | 0.42 | 0.19 | -0.01 | -0.01 | 0.05 | 1.78 | 2.16 | 1.68 | -0.02 | 0.01 | 0.05 | 1.035 | 0.906 | 108.39 | 16.7 |
| 11.9 | 0.20 | 0.02 | 0.05 | 0.00 | -0.02 | -0.02 | 1.60 | 1.86 | 1.73 | -0.01 | -0.01 | 0.07 | 0.955 | 0.907 | 109.39 | 17.7 |
| 12.0 | 0.21 | -0.06 | 0.02 | 0.00 | 0.00 | -0.14 | 1.77 | 1.69 | 1.62 | 0.00 | -0.03 | 0.09 | 0.935 | 0.906 | 110.19 | 18.2 |
| 12.1 | 0.12 | -0.05 | -0.01 | -0.01 | 0.00 | -0.14 | 1.77 | 1.65 | 1.55 | -0.02 | -0.01 | 0.03 | 0.915 | 0.904 | 110.87 | 18.5 |
| 12.2 | 0.12 | 0.13 | 0.07 | -0.01 | 0.01 | -0.10 | 1.95 | 1.44 | 1.52 | 0.00 | -0.01 | -0.06 | 0.935 | 0.875 | 108.24 | 17.2 |
| 12.3 | -0.26 | 0.09 | 0.10 | 0.00 | 0.01 | -0.08 | 1.88 | 1.55 | 1.59 | -0.01 | 0.01 | -0.03 | 0.909 | 0.921 | 114.87 | 19.1 |
| 12.4 | -0.16 | 0.22 | 0.13 | 0.01 | 0.01 | -0.08 | 1.40 | 1.46 | 1.49 | -0.01 | 0.00 | 0.02 | 0.871 | 0.834 | 104.77 | 17.2 |
| 12.5 | -0.01 | 0.16 | 0.02 | 0.02 | -0.01 | -0.10 | 1.42 | 1.61 | 1.54 | 0.02 | 0.03 | -0.05 | 0.889 | 0.856 | 108.49 | 17.5 |
| 12.6 | 0.04 | 0.15 | 0.08 | -0.01 | -0.03 | -0.06 | 1.51 | 1.58 | 1.51 | 0.02 | 0.01 | -0.02 | 0.902 | 0.850 | 108.52 | 16.9 |
| 12.7 | 0.04 | 0.03 | 0.02 | 0.01 | -0.02 | -0.08 | 1.42 | 1.47 | 1.36 | -0.01 | -0.03 | 0.00 | 0.851 | 0.834 | 107.30 | 17.4 |
| 12.8 | 0.03 | 0.11 | 0.16 | 0.00 | 0.02 | -0.10 | 1.47 | 1.41 | 1.34 | 0.02 | -0.01 | -0.03 | 0.868 | 0.809 | 104.95 | 16.3 |
| 12.9 | 0.05 | 0.16 | 0.19 | -0.01 | 0.01 | -0.11 | 1.57 | 1.44 | 1.42 | 0.01 | 0.01 | -0.04 | 0.899 | 0.821 | 107.38 | 16.1 |
| 13.0 | -0.10 | 0.19 | 0.23 | -0.02 | 0.00 | -0.02 | 1.44 | 1.26 | 1.40 | -0.02 | 0.01 | -0.04 | 0.860 | 0.795 | 104.75 | 16.0 |
| 13.1 | -0.10 | 0.23 | 0.11 | 0.02 | 0.00 | -0.11 | 1.32 | 1.33 | 1.36 | -0.01 | 0.00 | -0.01 | 0.843 | 0.794 | 105.40 | 16.5 |
| 13.2 | -0.02 | 0.25 | 0.16 | 0.03 | 0.00 | -0.04 | 1.21 | 1.27 | 1.35 | 0.00 | 0.00 | -0.02 | 0.841 | 0.759 | 101.50 | 15.3 |
| 13.3 | 0.06 | 0.36 | 0.26 | 0.02 | -0.02 | -0.06 | 1.20 | 1.33 | 1.31 | 0.02 | 0.01 | 0.00 | 0.874 | 0.733 | 98.77 | 13.9 |
| 13.4 | 0.17 | 0.33 | 0.24 | -0.02 | -0.02 | -0.10 | 1.23 | 1.33 | 1.35 | 0.01 | 0.01 | 0.01 | 0.887 | 0.735 | 99.80 | 13.6 |
| 13.5 | 0.14 | 0.45 | 0.31 | -0.01 | -0.01 | -0.14 | 1.25 | 1.32 | 1.32 | 0.01 | 0.00 | -0.03 | 0.904 | 0.719 | 98.38 | 13.0 |
| 13.6 | 0.22 | 0.42 | 0.33 | -0.01 | 0.00 | -0.09 | 1.22 | 1.46 | 1.47 | 0.01 | 0.00 | -0.06 | 0.935 | 0.740 | 102.06 | 13.1 |
| 13.7 | 0.22 | 0.46 | 0.29 | -0.02 | -0.01 | -0.10 | 1.23 | 1.42 | 1.41 | -0.02 | -0.03 | -0.07 | 0.926 | 0.732 | 101.58 | 12.9 |
| 13.8 | 0.20 | 0.40 | 0.23 | 0.01 | 0.02 | -0.09 | 1.18 | 1.54 | 1.41 | 0.00 | 0.00 | -0.07 | 0.918 | 0.750 | 104.86 | 13.6 |
| 14.0 | 0.19 | 0.20 | 0.14 | 0.01 | -0.01 | -0.08 | 1.23 | 1.58 | 1.52 | 0.01 | 0.01 | -0.08 | 0.904 | 0.799 | 113.39 | 15.3 |
| 14.5 | 0.19 | -0.03 | 0.23 | -0.03 | 0.01 | -0.12 | 1.28 | 1.49 | 1.43 | -0.01 | 0.01 | 0.02 | 0.875 | 0.799 | 117.44 | 15.8 |
| 15.0 | 0.17 | 0.13 | -0.01 | 0.01 | -0.03 | -0.04 | 1.24 | 1.36 | 1.23 | 0.00 | 0.02 | -0.18 | 0.830 | 0.769 | 116.97 | 15.9 |
| 15.5 | 0.12 | 0.00 | -0.06 | -0.03 | 0.01 | 0.03 | 1.19 | 1.33 | 1.27 | -0.01 | 0.00 | -0.12 | 0.802 | 0.789 | 123.95 | 17.1 |
| 16.0 | 0.20 | -0.02 | -0.01 | -0.01 | 0.00 | 0.02 | 0.93 | 0.99 | 1.01 | 0.00 | 0.01 | -0.05 | 0.720 | 0.679 | 110.10 | 15.8 |
| 16.5 | 0.10 | 0.00 | 0.02 | 0.00 | -0.01 | 0.10 | 1.03 | 0.95 | 0.94 | -0.02 | 0.00 | -0.05 | 0.711 | 0.683 | 114.22 | 16.3 |
| 17.0 | -0.05 | -0.04 | -0.01 | 0.01 | 0.02 | 0.00 | 1.00 | 0.92 | 0.80 | 0.00 | -0.01 | 0.01 | 0.661 | 0.686 | 118.22 | 18.1 |
| 17.5 | 0.01 | 0.03 | 0.06 | 0.01 | 0.01 | 0.00 | 0.75 | 0.75 | 0.73 | -0.02 | 0.00 | 0.02 | 0.622 | 0.596 | 105.70 | 16.7 |
| 18.0 | -0.02 | -0.04 | 0.05 | -0.01 | -0.01 | -0.01 | 0.68 | 0.67 | 0.69 | 0.00 | -0.03 | 0.02 | 0.581 | 0.585 | 106.67 | 18.2 |
| 18.5 | 0.10 | 0.04 | 0.09 | 0.00 | 0.00 | -0.02 | 0.63 | 0.55 | 0.59 | -0.01 | 0.02 | -0.01 | 0.579 | 0.509 | 95.43 | 15.9 |
| 19.0 | 0.15 | 0.09 | 0.12 | 0.00 | -0.02 | -0.01 | 0.57 | 0.49 | 0.48 | 0.00 | -0.01 | -0.02 | 0.568 | 0.450 | 86.65 | 14.7 |
| 19.5 | 0.10 | 0.17 | 0.18 | 0.01 | 0.00 | 0.01 | 0.47 | 0.39 | 0.46 | 0.00 | 0.00 | 0.01 | 0.556 | 0.398 | 78.71 | 13.8 |
| 20.0 | 0.19 | 0.20 | 0.22 | 0.00 | 0.00 | 0.01 | 0.37 | 0.37 | 0.41 | 0.00 | 0.00 | 0.01 | 0.562 | 0.340 | 68.85 | 12.1 |
| 20.5 | 0.24 | 0.29 | 0.28 | 0.00 | 0.00 | -0.01 | 0.35 | 0.33 | 0.36 | 0.01 | 0.01 | 0.01 | 0.598 | 0.292 | 60.74 | 9.4 |
| 21.0 | 0.28 | 0.31 | 0.31 | 0.00 | 0.00 | -0.01 | 0.31 | 0.33 | 0.34 | 0.00 | 0.00 | 0.01 | 0.612 | 0.266 | 56.59 | 8.3 |
| 21.5 | 0.36 | 0.36 | 0.36 | -0.01 | 0.00 | -0.02 | 0.29 | 0.31 | 0.33 | 0.00 | 0.00 | -0.01 | 0.647 | 0.240 | 52.38 | 6.6 |
| 22.0 | 0.40 | 0.40 | 0.38 | 0.00 | 0.00 | -0.01 | 0.30 | 0.29 | 0.32 | 0.00 | 0.00 | 0.01 | 0.667 | 0.228 | 50.81 | 5.8 |
| 22.5 | 0.43 | 0.44 | 0.41 | 0.00 | 0.00 | -0.02 | 0.25 | 0.29 | 0.28 | 0.00 | 0.00 | -0.01 | 0.683 | 0.201 | 45.82 | 4.9 |
| 23.0 | 0.48 | 0.44 | 0.46 | 0.00 | -0.01 | -0.01 | 0.28 | 0.29 | 0.29 | 0.00 | 0.00 | -0.01 | 0.707 | 0.204 | 47.45 | 4.3 |
| 23.5 | 0.47 | 0.45 | 0.46 | 0.00 | 0.00 | 0.01 | 0.28 | 0.27 | 0.28 | 0.00 | 0.01 | -0.01 | 0.706 | 0.195 | 46.42 | 4.2 |
| 24.0 | 0.48 | 0.49 | 0.48 | 0.00 | 0.00 | 0.01 | 0.29 | 0.29 | 0.28 | 0.00 | -0.01 | -0.02 | 0.724 | 0.198 | 48.20 | 3.8 |
| 24.5 | 0.48 | 0.50 | 0.49 | 0.00 | 0.00 | 0.02 | 0.26 | 0.26 | 0.25 | 0.00 | 0.00 | 0.00 | 0.722 | 0.178 | 44.23 | 3.6 |
| 25.0 | 0.49 | 0.51 | 0.51 | 0.00 | 0.00 | 0.01 | 0.24 | 0.25 | 0.25 | 0.00 | 0.00 | 0.01 | 0.729 | 0.170 | 43.12 | 3.4 |

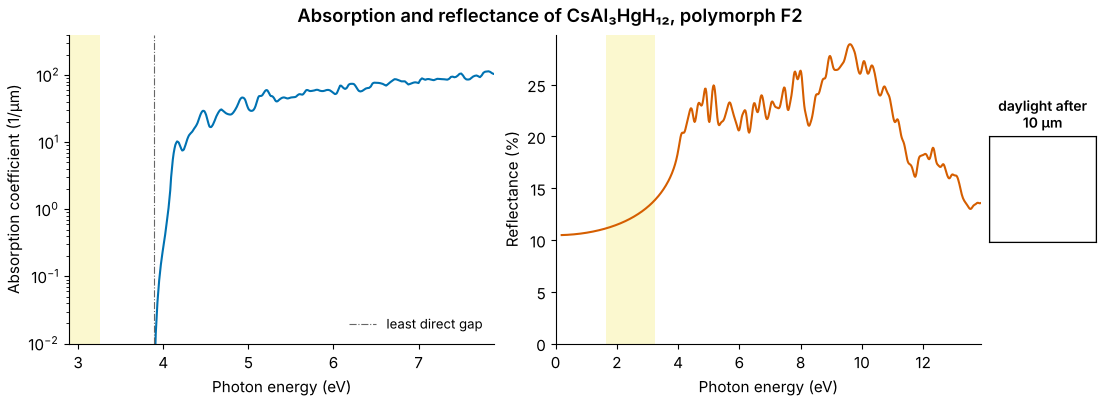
The absorption coefficient of the mean permittivity (left), and the reflectance face on as a mean over polarisations, smoothed by 0.05 eV (middle), moved up by 0.37 eV to HSE06's gap. Yellow marks the visible range. The square is the colour of daylight after 10 µm of the crystal, with no loss to reflection.

Daylight that has passed 10 µm of the crystal has the CIELAB coordinates L* 100, a* 0, b* 0, which is colourless. With no shift it has L* 100, a* 0, b* 0, which is colourless. Daylight and the eye are the CIE's standards, D65 and the observer of 1931. Excitons, which are left out, absorb below the gap, and so could colour it.

These are the most prominent peaks of the mean ε₂ between bands below 14 eV, after smoothing by 0.1 eV. The shares are those of the transitions within 0.25 eV of each, by the shells on which they start and end.

| Energy (eV) | ε₂ | Largest shares |
| --- | --- | --- |
| 5.20 | 4.41 | H s → Hg p 27%, H s → Al s 11% and H s → Cs d 8% |
| 6.66 | 4.80 | H s → Hg p 17%, H s → Cs d 12% and H s → Al s 11% |
| 8.68 | 4.24 | H s → Cs d 19% and H s → Al p 10% |

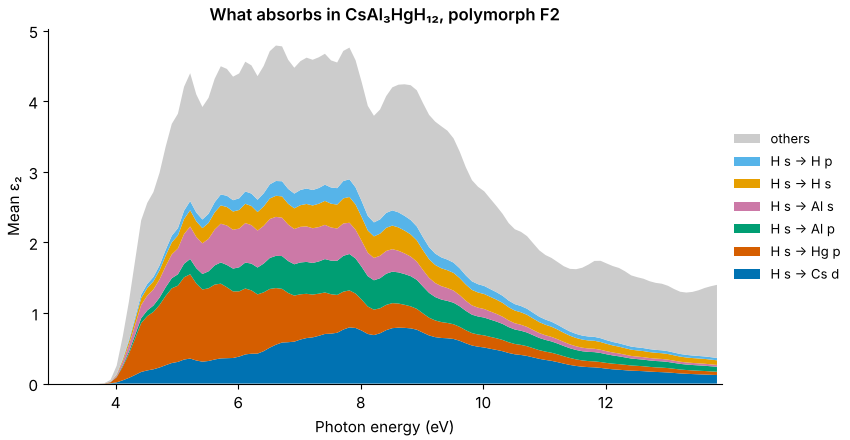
The mean ε₂, moved up by 0.37 eV to HSE06's gap, smoothed by 0.1 eV and split by the shells on which its transitions start and end. The shares are those at the coarser mesh's points, by the states' weights in the atoms' spheres.

#### Energy loss and films

A fast electron loses energy in proportion to −Im(1/ε), which peaks at a plasmon, where ε₁ passes through zero. A peak at which ε₁ stays far from zero comes from transitions between bands, and the main plasmon can lie above the range shown. Local fields, which are left out, move such peaks, and transitions above 30 eV count here only by their static part.

A free-standing film of thickness d passes the share |(1 − r²) e^(iδ) / (1 − r² e^(2iδ))|² of the light, with r = (√ε − 1)/(√ε + 1) and δ = 2π √ε d/λ. The table gives it in %, for the mean permittivity.

| Wavelength (nm) | 50 nm | 200 nm | 1000 nm |
| --- | --- | --- | --- |
| 193 | 2.8 | 0.0 | 0.0 |
| 248 | 15.7 | 0.1 | 0.0 |
| 355 | 59.6 | 55.4 | 62.3 |
| 405 | 58.7 | 90.7 | 62.0 |
| 486 | 62.4 | 71.5 | 61.6 |
| 589 | 68.3 | 66.1 | 94.9 |
| 656 | 71.9 | 79.9 | 89.6 |
| 1064 | 85.9 | 78.0 | 75.5 |
| 1550 | 92.6 | 65.3 | 65.6 |
| 2500 | 97.0 | 73.2 | 66.6 |

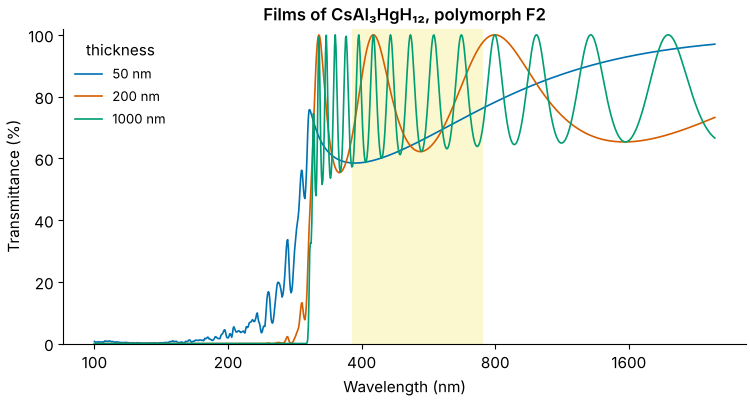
The transmittance of free-standing films of fine grains, with their interference fringes, moved up by 0.37 eV to HSE06's gap. Yellow marks the visible range.

#### Refractive index

Under the gap the principal indices are the roots of the tensor's eigenvalues, and the birefringence is the greatest less the least. The lattice's part, which lowers the index in the infrared, is left out.

| Wavelength (nm) | Least | Middle | Greatest | Mean | Birefringence |
| --- | --- | --- | --- | --- | --- |
| 355 | 2.192 | 2.242 | 2.310 | 2.248 | 0.118 |
| 405 | 2.113 | 2.151 | 2.188 | 2.150 | 0.075 |
| 486 | 2.049 | 2.081 | 2.100 | 2.077 | 0.051 |
| 589 | 2.010 | 2.038 | 2.050 | 2.033 | 0.040 |
| 656 | 1.996 | 2.022 | 2.031 | 2.016 | 0.036 |
| 1064 | 1.961 | 1.984 | 1.989 | 1.978 | 0.028 |
| 1550 | 1.950 | 1.973 | 1.976 | 1.966 | 0.026 |
| 2500 | 1.944 | 1.967 | 1.969 | 1.960 | 0.025 |
| 5000 | 1.942 | 1.964 | 1.966 | 1.957 | 0.025 |

The Abbe number is (n₅₈₉ − 1)/(n₄₈₆ − n₆₅₆) = 1.0328/0.06027 = 17. Infrared phonons and excitons, which are missing, would both lower it.

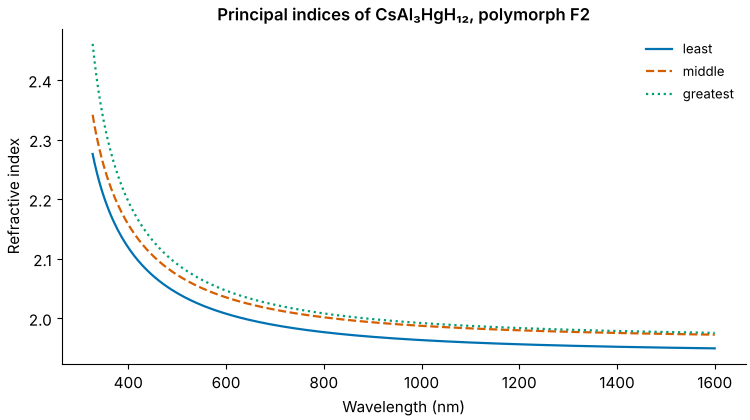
The three principal refractive indices where the crystal doesn't absorb by direct transitions, moved up by 0.37 eV to HSE06's gap. The lattice's part is left out.

Up to 2.92 eV the mean permittivity fits Sellmeier's form n² = 2.0253 + 1.8032 λ²/(λ² − 0.05008), with λ in µm, and misses by 3.6e-04 as a root mean square. From it come the group index, n − λ dn/dλ, and the dispersion of the group velocity, λ³/(2πc²) d²n/dλ². The lattice's part, which turns the dispersion negative in the infrared, is left out.

| Wavelength (nm) | Index | Group index | Dispersion (fs²/mm) |
| --- | --- | --- | --- |
| 486 | 2.077 | 2.373 | 1004 |
| 589 | 2.033 | 2.208 | 655 |
| 656 | 2.016 | 2.150 | 536 |
| 1064 | 1.978 | 2.022 | 263 |
| 1550 | 1.966 | 1.986 | 168 |
| 2500 | 1.960 | 1.968 | 100 |

#### Excitons

The gap is indirect, so this is the exciton between the two band edges, and not the one that light makes directly. The band structure's run gave the edges' curvatures along x, y and z, as inverse masses in units of the free electron's: 0.688, 0.877, 0.882 for holes and 1.297, 0.583, 2.121 for electrons. Their means are 0.816 and 1.334, so the reduced mass is μ = 1/(0.816 + 1.334) = 0.465. With the electronic permittivity ε = 3.83, the hydrogen model binds an exciton by 13.606 eV × μ/ε² = 432 meV, at a radius of 0.529 Å × ε/μ = 4.4 Å. That radius is under 8 Å, the least at which the model is trusted here, so the number only says that the exciton is tightly bound.

#### As a solar absorber

A film of thickness d with a mirror behind it absorbs the share 1 − exp(−2αd) of each energy in the standard spectrum AM1.5G (ASTM G173, 1000 W/m²), which gives its short-circuit current J. Its dark current is taken as the emission of a perfect absorber with its gap of 3.7342 eV, without spin–orbit coupling, at 300 K: J₀ = 2πq (kT)³ (x² + 2x + 2) exp(−x)/(h³c²) = 1.07e-56 mA/cm², with q the electron's charge and x the gap over kT. So a weak edge lowers the current, and isn't allowed to raise the open-circuit voltage, V = kT ln(J/J₀ + 1)/q. The efficiency is the greatest power on the diode's curve, J × V × the fill factor, over the sunlight's. All the sunlight above the gap would give 0.1 mA/cm² and 0.5%, which is Shockley and Queisser's limit. Defects, reflection and transport are left out.

| Thickness (nm) | J (mA/cm²) | Share of the light above the gap (%) | V (V) | Fill factor | Efficiency (%) |
| --- | --- | --- | --- | --- | --- |
| 50 | 0.00 | 0 | 3.138 | 0.953 | 0.0 |
| 100 | 0.00 | 1 | 3.155 | 0.953 | 0.0 |
| 200 | 0.00 | 1 | 3.170 | 0.953 | 0.0 |
| 500 | 0.00 | 3 | 3.188 | 0.953 | 0.0 |
| 1000 | 0.01 | 4 | 3.201 | 0.953 | 0.0 |
| 2000 | 0.01 | 7 | 3.212 | 0.953 | 0.0 |
| 5000 | 0.02 | 11 | 3.223 | 0.954 | 0.0 |

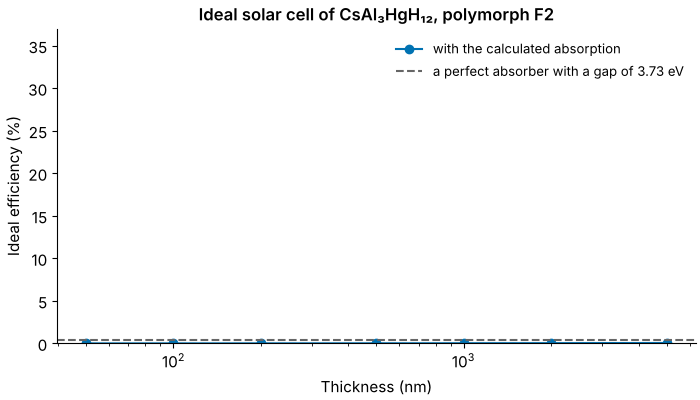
An ideal solar cell's efficiency against the film's thickness, with two passes of the light and a perfect absorber's dark current.

#### Error bars

Each value was found again from the coarser mesh's spectrum, and with the gap raised by its own error bar. Its error bar is the root of the sum of the two changes' squares. That covers the sampling of the Brillouin zone alone. The last column has each value with r²SCAN+rVV10's own gap, and so shows how much it hangs on the functional. Neither covers excitons, local fields or the lattice's motion.

|  | Finer mesh | Coarser mesh | Gap raised by its error bar | ± | With no shift |
| --- | --- | --- | --- | --- | --- |
| Mean electronic permittivity after the shift | 3.828 | 3.832 | 3.801 | 0.028 | 3.978 |
| Least principal permittivity | 3.767 | 3.774 | 3.741 | 0.027 | 3.910 |
| Greatest principal permittivity | 3.863 | 3.865 | 3.834 | 0.029 | 4.020 |
| Mean index at 589 nm | 2.0328 | 2.0339 | 2.0231 | 0.0098 | 2.0875 |
| Birefringence at 589 nm without local fields | 0.0395 | 0.0383 | 0.0380 | 0.0020 | 0.0491 |
| Abbe number | 17.1 | 17.2 | 17.7 | 0.6 | 14.2 |
| Energy at which absorption first reaches 1 per µm (eV) | 4.061 | 4.022 | 4.131 | 0.080 | 3.701 |
| Absorption 0.5 eV above the least direct gap (1/µm) | 18.16 | 20.87 | 18.39 | 2.73 | 16.48 |
| Absorption 1 eV above the least direct gap (1/µm) | 40.62 | 48.89 | 40.96 | 8.28 | 37.31 |
| Ideal solar efficiency of a 500 nm film (%) | 0.01 | 0.02 | 0.00 | 0.01 | 0.59 |
| Ideal solar efficiency of a 2 µm film (%) | 0.03 | 0.03 | 0.01 | 0.02 | 0.77 |
| Solar limit of a perfect absorber with the same gap (%) | 0.45 | 0.45 | 0.25 | 0.21 | 1.88 |
| Reflectance at 589 nm (%) | 11.60 | 11.61 | 11.45 | 0.15 | 12.41 |

The error bar of HSE06's gaps is the 0.0719 eV between its two meshes, and covers the mesh alone.

#### Limits

The least gap is 0.16 eV under the least direct one, and absorption between the two, which needs a phonon, is left out.

The shift rests on HSE06. Another hybrid can give another gap, which the error bars don't cover.

The exciton's radius is too small for the hydrogen model, so its binding is only a rough size.

Local fields differ between the axes, so they can change the birefringence by far more than its error bar here. A self-consistent response to a field includes them, and this spectrum doesn't.

The search for the band edges of F2-1 (P1) left out the spectrum's 4×3×2 mesh, which has a higher valence top. These are VASP's levels there in r²SCAN+rVV10.

```
 k-point     8 :       0.0000    0.0000    0.5000
  band No.  band energies     occupation
     49       0.1596      2.00000
     50       0.7684      2.00000
     51       4.4461      0.00000
     52       4.6913      0.00000
```

With them the gap is 4.0835 − 0.7684 = 3.315 eV and not 3.369, so HSE06's gap or the shift may be off by about as much.



Further known sources of error: the limited number of empty bands.

## Carrier masses of CsAl3HgH12 (F2)

The bands are VASP's, in r²SCAN, with a Hubbard U where the polymorph has one.

The values are those of one ordering, F2-1, which stands for 97% of the polymorph at 300 K. The other orderings are left out, and so is the scattering by disorder.

### The bands

The cell, in Å, is the one relaxed in r²SCAN+rVV10, with 34 atoms. Tensors below are in its Cartesian frame, directions in square brackets are the nearest short multiples of its vectors, within 8°, and k-points are fractions of its reciprocal vectors.

```
    5.8182    -0.0009     0.0049
    0.0010     7.8585     0.0110
    2.8953     2.9416     9.1920
```

The density was found in r²SCAN without spin–orbit coupling, in VASP, with plane waves to 500 eV on a 5×4×3 mesh. rVV10, which serves the forces, is left out.

VASP printed these iterations, with the energy, its change and the residuals:

```
       N       E                     dE             d eps       ncg     rms          rms(c)
DAV:   1    -0.279017791645E+03   -0.27902E+03   -0.34102E+00  5935   0.958E+00    0.402E+00
DAV:   2    -0.278998306721E+03    0.19485E-01   -0.25319E-01  7844   0.286E+00    0.323E+00
DAV:   3    -0.278990098216E+03    0.82085E-02   -0.10736E-01  7428   0.218E+00    0.560E-01
DAV:   4    -0.278988924738E+03    0.11735E-02   -0.31049E-02  7084   0.125E+00    0.630E-01
DAV:   5    -0.278989276938E+03   -0.35220E-03   -0.25580E-03  7348   0.251E-01    0.181E-01
DAV:   6    -0.278989283074E+03   -0.61364E-05   -0.85589E-04  8132   0.227E-01    0.184E-01
DAV:   7    -0.278989414792E+03   -0.13172E-03   -0.99601E-05  5659   0.518E-02    0.323E-02
DAV:   8    -0.278989405978E+03    0.88132E-05   -0.30459E-05  3532   0.430E-02    0.185E-02
DAV:   9    -0.278989411231E+03   -0.52524E-05   -0.18148E-05  3347   0.246E-02
   1 F= -.27898941E+03 E0= -.27898941E+03  d E =-.354834E-12
```

Transport needs the bands' slopes within a few kT of each edge, which a uniform mesh smooths over where a valley is narrow. So the levels were found on an 8×6×6 mesh, and its spacing was then halved, up to three times, wherever a band bends sharply near an edge. That gave 194 distinct k-points, 148 of them on the uniform mesh. 5 valence and 6 conduction bands come within 1.2 eV of the edges, and BoltzTraP2 fitted each by a Fourier series that reaches 102 Å in real space. The density, the levels and the fit took 1073 s on 16 CPUs (AMD EPYC).

These are the levels in eV that VASP returned at the 160 k-points that come nearest to either edge, with the nearest first. V1 is the highest valence level and C1 the lowest conduction level.

| k | V3 | V2 | V1 | C1 | C2 | C3 |
| --- | --- | --- | --- | --- | --- | --- |
| (0, 0, 0.5) | −0.1366 | 0.1739 | 0.7791 | 4.5024 | 4.7352 | 4.8970 |
| (0, 0.5, 0) | 0.1218 | 0.2486 | 0.5687 | 4.1481 | 4.4843 | 4.5674 |
| (0, 0.417, 0) | 0.1171 | 0.2695 | 0.5610 | 4.1558 | 4.4874 | 4.5818 |
| (0, 0, 0.417) | −0.1389 | 0.1790 | 0.7656 | 4.5000 | 4.6969 | 4.8942 |
| (0.062, 0, 0.5) | −0.1265 | 0.1768 | 0.7649 | 4.5016 | 4.7429 | 4.8951 |
| (0.062, 0, −0.417) | −0.1274 | 0.1779 | 0.7615 | 4.5011 | 4.7325 | 4.8932 |
| (0, 0.083, 0.5) | −0.0152 | 0.1750 | 0.7588 | 4.5058 | 4.7404 | 4.8512 |
| (0, 0.083, −0.417) | −0.0144 | 0.1967 | 0.7576 | 4.5073 | 4.6843 | 4.8736 |
| (0, 0.5, 0.083) | 0.1425 | 0.2344 | 0.5609 | 4.1698 | 4.4886 | 4.5853 |
| (0, 0.417, 0.083) | 0.1333 | 0.2468 | 0.5420 | 4.1720 | 4.4899 | 4.6147 |
| (0.062, −0.083, 0.5) | −0.0106 | 0.1830 | 0.7493 | 4.5018 | 4.7396 | 4.8523 |
| (0.062, 0.083, −0.417) | −0.0103 | 0.1881 | 0.7489 | 4.5030 | 4.7263 | 4.8545 |
| (0, 0.333, 0) | 0.1117 | 0.3056 | 0.5403 | 4.1785 | 4.4938 | 4.6112 |
| (0.062, 0.5, 0) | 0.1215 | 0.2418 | 0.5598 | 4.1790 | 4.5025 | 4.5841 |
| (0.062, −0.417, 0) | 0.1156 | 0.2585 | 0.5476 | 4.1830 | 4.5055 | 4.5968 |
| (0.062, 0.5, 0.083) | 0.1268 | 0.2383 | 0.5576 | 4.1839 | 4.5042 | 4.5871 |
| (0.062, 0.417, 0.083) | 0.1200 | 0.2529 | 0.5423 | 4.1854 | 4.5046 | 4.6055 |
| (0, 0.417, −0.083) | 0.1371 | 0.2665 | 0.5690 | 4.1862 | 4.4926 | 4.5778 |
| (0.062, 0.417, 0) | 0.1163 | 0.2661 | 0.5578 | 4.1882 | 4.5066 | 4.5878 |
| (0, 0.333, 0.083) | 0.1216 | 0.2713 | 0.5177 | 4.1943 | 4.4931 | 4.6452 |
| (0.062, −0.417, 0.083) | 0.1215 | 0.2652 | 0.5599 | 4.1966 | 4.5097 | 4.5846 |
| (0.062, −0.333, 0) | 0.1090 | 0.2886 | 0.5244 | 4.2008 | 4.5065 | 4.6159 |
| (0, 0, 0.333) | −0.1427 | 0.1917 | 0.7259 | 4.4935 | 4.6111 | 4.8531 |
| (0.062, 0.333, 0.083) | 0.1120 | 0.2798 | 0.5181 | 4.2023 | 4.5030 | 4.6267 |
| (0.125, 0, 0.5) | −0.0949 | 0.1858 | 0.7242 | 4.4849 | 4.7667 | 4.7982 |
| (0.062, 0.333, 0) | 0.1101 | 0.3054 | 0.5428 | 4.2082 | 4.5130 | 4.6024 |
| (0, 0.25, 0) | 0.0892 | 0.3276 | 0.5136 | 4.2123 | 4.4959 | 4.6366 |
| (0, 0.333, −0.083) | 0.1299 | 0.3119 | 0.5665 | 4.2148 | 4.5002 | 4.5941 |
| (0.125, 0, −0.333) | −0.0995 | 0.1881 | 0.7112 | 4.4819 | 4.7310 | 4.7835 |
| (0.062, −0.333, 0.083) | 0.1146 | 0.3068 | 0.5498 | 4.2190 | 4.5170 | 4.5964 |
| (0.25, −0.333, −0.167) | −0.0069 | 0.2668 | 0.4392 | 4.2260 | 4.4920 | 4.9351 |
| (0, 0.167, 0.5) | 0.0436 | 0.2241 | 0.7004 | 4.5152 | 4.7069 | 4.8032 |
| (0, 0.167, −0.333) | 0.1066 | 0.2469 | 0.6998 | 4.5174 | 4.5735 | 4.7868 |
| (0.062, −0.25, 0) | 0.0865 | 0.3016 | 0.4999 | 4.2278 | 4.4967 | 4.6394 |
| (0.25, 0.333, 0.5) | −0.0231 | 0.2993 | 0.4423 | 4.2293 | 4.4775 | 4.9188 |
| (0.062, 0.25, 0.083) | 0.0880 | 0.2878 | 0.4963 | 4.2298 | 4.4924 | 4.6500 |
| (0, 0.25, 0.083) | 0.0930 | 0.2750 | 0.5015 | 4.2299 | 4.4914 | 4.6702 |
| (0, 0.5, 0.167) | 0.1736 | 0.2069 | 0.5440 | 4.2328 | 4.5003 | 4.6321 |
| (0.062, 0.25, 0) | 0.0867 | 0.3317 | 0.5189 | 4.2354 | 4.5071 | 4.6226 |
| (0.25, 0.333, 0.333) | 0.0308 | 0.2266 | 0.4385 | 4.2455 | 4.5357 | 4.9224 |
| (0.062, −0.25, 0.083) | 0.0898 | 0.3362 | 0.5295 | 4.2465 | 4.5116 | 4.6165 |
| (0, 0.25, −0.083) | 0.1020 | 0.3449 | 0.5541 | 4.2498 | 4.5041 | 4.6147 |
| (0, 0.167, 0) | 0.0254 | 0.3088 | 0.4998 | 4.2500 | 4.4867 | 4.6594 |
| (0.25, −0.167, 0) | −0.0331 | 0.1640 | 0.4418 | 4.2521 | 4.5931 | 4.8361 |
| (0.25, −0.333, −0.333) | −0.0159 | 0.3062 | 0.4575 | 4.2539 | 4.4792 | 4.9098 |
| (0.125, −0.333, 0) | 0.0991 | 0.2592 | 0.4988 | 4.2558 | 4.5239 | 4.6370 |
| (0.125, 0.333, 0.167) | 0.1022 | 0.2432 | 0.4901 | 4.2585 | 4.5054 | 4.6688 |
| (0.125, −0.167, 0.5) | 0.0804 | 0.2173 | 0.6683 | 4.4534 | 4.7039 | 4.8130 |
| (0.125, 0.167, −0.333) | 0.0952 | 0.2206 | 0.6682 | 4.4574 | 4.6965 | 4.7945 |
| (0.125, 0.5, 0) | 0.1199 | 0.2249 | 0.5344 | 4.2598 | 4.5515 | 4.6253 |
| (0.062, −0.167, 0) | 0.0241 | 0.2741 | 0.4931 | 4.2598 | 4.4787 | 4.6714 |
| (0.25, 0.5, −0.333) | −0.0347 | 0.3323 | 0.4343 | 4.2615 | 4.3902 | 4.8498 |
| (0.375, 0.333, 0.5) | −0.0279 | 0.3036 | 0.4327 | 4.2624 | 4.6044 | 4.8639 |
| (0.25, 0.167, 0.333) | −0.0450 | 0.1896 | 0.4584 | 4.2625 | 4.5718 | 4.8696 |
| (0, 0.333, 0.167) | 0.0979 | 0.2594 | 0.5082 | 4.2626 | 4.4986 | 4.6766 |
| (0.375, −0.333, −0.167) | −0.0406 | 0.3129 | 0.4365 | 4.2631 | 4.5896 | 4.8663 |
| (0.062, 0.167, 0.083) | 0.0257 | 0.2566 | 0.4943 | 4.2635 | 4.4747 | 4.6816 |
| (0.062, 0.167, 0) | 0.0205 | 0.3191 | 0.5024 | 4.2657 | 4.4868 | 4.6525 |
| (0.125, 0.5, 0.167) | 0.1374 | 0.2120 | 0.5279 | 4.2668 | 4.5577 | 4.6321 |
| (0.25, 0.167, 0.167) | −0.0154 | 0.1770 | 0.4326 | 4.2696 | 4.6210 | 4.7966 |
| (0, 0.167, 0.083) | 0.0310 | 0.2404 | 0.5068 | 4.2707 | 4.4811 | 4.7003 |
| (0.125, −0.167, 0) | 0.0110 | 0.2270 | 0.4799 | 4.2737 | 4.4846 | 4.6895 |
| (0.062, −0.167, 0.083) | 0.0211 | 0.3286 | 0.5123 | 4.2752 | 4.4922 | 4.6459 |
| (0.125, 0.333, 0) | 0.1059 | 0.2905 | 0.5294 | 4.2794 | 4.5658 | 4.6147 |
| (0, 0.083, 0) | −0.0600 | 0.2416 | 0.5083 | 4.2823 | 4.4720 | 4.6936 |
| (0.25, −0.167, −0.167) | −0.0436 | 0.2208 | 0.4891 | 4.2824 | 4.5674 | 4.9002 |
| (0.25, −0.333, 0) | 0.0557 | 0.2121 | 0.4419 | 4.2837 | 4.5845 | 4.8550 |
| (0.25, 0.5, 0.5) | −0.0057 | 0.3061 | 0.4402 | 4.2838 | 4.4225 | 4.8470 |
| (0, 0.167, −0.083) | 0.0274 | 0.3444 | 0.5387 | 4.2852 | 4.4961 | 4.6330 |
| (0.125, 0.167, 0.167) | 0.0052 | 0.2044 | 0.4869 | 4.2857 | 4.4755 | 4.7095 |
| (0.125, 0, 0.333) | −0.1220 | 0.1962 | 0.6392 | 4.4529 | 4.5875 | 4.7280 |
| (0.125, 0.167, 0.5) | 0.0154 | 0.2182 | 0.6384 | 4.4211 | 4.6470 | 4.8691 |
| (0.25, 0.333, −0.333) | 0.0203 | 0.2922 | 0.4725 | 4.2887 | 4.5186 | 4.8927 |
| (0.125, −0.167, 0.333) | 0.0861 | 0.2631 | 0.6365 | 4.4392 | 4.6232 | 4.7207 |
| (0, 0.333, −0.167) | 0.1700 | 0.2931 | 0.5812 | 4.2912 | 4.5102 | 4.6123 |
| (0.062, −0.083, 0) | −0.0585 | 0.2109 | 0.5049 | 4.2924 | 4.4587 | 4.7112 |
| (0.375, −0.333, 0) | 0.0253 | 0.2577 | 0.4312 | 4.2951 | 4.6314 | 4.8925 |
| (0.062, 0.083, 0) | −0.0739 | 0.2516 | 0.5077 | 4.2951 | 4.4630 | 4.6921 |
| (0.125, 0.167, 0) | 0.0159 | 0.3045 | 0.4996 | 4.2954 | 4.5177 | 4.6593 |
| (0, 0, 0) | −0.0977 | 0.1971 | 0.5149 | 4.2955 | 4.4651 | 4.7370 |
| (0, 0.167, 0.333) | −0.0368 | 0.2235 | 0.6313 | 4.4978 | 4.5592 | 4.8168 |
| (0.062, 0.083, 0.083) | −0.0536 | 0.1977 | 0.5087 | 4.2982 | 4.4562 | 4.7202 |
| (0.375, 0.5, −0.333) | −0.0510 | 0.3425 | 0.4322 | 4.2984 | 4.4917 | 4.8145 |
| (0.125, 0.5, −0.167) | 0.1159 | 0.2288 | 0.5065 | 4.2987 | 4.5358 | 4.7213 |
| (0.062, −0.083, 0.083) | −0.0786 | 0.2635 | 0.5146 | 4.3021 | 4.4682 | 4.6852 |
| (0.375, −0.167, 0) | −0.0303 | 0.2382 | 0.4364 | 4.3024 | 4.6836 | 4.8573 |
| (0.125, −0.333, 0.167) | 0.1220 | 0.2863 | 0.5400 | 4.3027 | 4.5763 | 4.6196 |
| (0.25, −0.167, 0.167) | −0.0025 | 0.2222 | 0.4406 | 4.3028 | 4.6527 | 4.7673 |
| (0.125, −0.333, −0.167) | 0.0361 | 0.2644 | 0.4822 | 4.3054 | 4.4609 | 4.7838 |
| (0.125, −0.167, −0.333) | −0.0063 | 0.2177 | 0.6216 | 4.4121 | 4.6081 | 4.8764 |
| (0, 0.083, 0.083) | −0.0409 | 0.1886 | 0.5250 | 4.3065 | 4.4695 | 4.7455 |
| (0.062, 0, 0) | −0.1085 | 0.1890 | 0.5128 | 4.3089 | 4.4498 | 4.7365 |
| (0.25, 0, −0.333) | −0.0177 | 0.2379 | 0.6169 | 4.4207 | 4.6562 | 4.9288 |
| (0.375, 0.167, 0.333) | −0.0188 | 0.2215 | 0.4306 | 4.3102 | 4.6842 | 4.8608 |
| (0, 0.083, −0.083) | −0.0807 | 0.2856 | 0.5366 | 4.3134 | 4.4794 | 4.6659 |
| (0.125, 0.167, −0.167) | 0.0705 | 0.2810 | 0.6136 | 4.4125 | 4.5993 | 4.6961 |
| (0.25, 0.167, 0.5) | −0.0214 | 0.2400 | 0.5226 | 4.3149 | 4.5827 | 4.9205 |
| (0.062, 0, 0.083) | −0.1112 | 0.1916 | 0.5180 | 4.3151 | 4.4515 | 4.7345 |
| (0.125, 0.5, 0.333) | 0.0798 | 0.2557 | 0.4986 | 4.3174 | 4.5200 | 4.7600 |
| (0.125, 0, −0.167) | −0.1283 | 0.1955 | 0.6079 | 4.4383 | 4.5365 | 4.7147 |
| (0.375, 0.333, −0.333) | −0.0365 | 0.3141 | 0.4503 | 4.3196 | 4.5692 | 4.8555 |
| (0, 0.167, −0.167) | 0.0534 | 0.3286 | 0.6071 | 4.3657 | 4.5056 | 4.6484 |
| (0.25, 0.5, −0.167) | 0.0454 | 0.2586 | 0.4505 | 4.3212 | 4.4799 | 4.8362 |
| (0.125, −0.167, 0.167) | 0.0243 | 0.3119 | 0.5261 | 4.3215 | 4.5358 | 4.6578 |
| (0, 0, 0.083) | −0.1096 | 0.2050 | 0.5367 | 4.3229 | 4.4678 | 4.7330 |
| (0.125, 0.333, 0.333) | 0.0031 | 0.2858 | 0.4812 | 4.3235 | 4.4600 | 4.8257 |
| (0.375, 0.333, 0.333) | 0.0431 | 0.2529 | 0.4243 | 4.3274 | 4.6393 | 4.8952 |
| (0.375, 0.167, 0.5) | −0.0337 | 0.2903 | 0.4509 | 4.3316 | 4.6451 | 4.8944 |
| (0.25, 0, 0.5) | −0.0222 | 0.2324 | 0.5943 | 4.4186 | 4.6337 | 4.8797 |
| (0, 0, 0.167) | −0.1293 | 0.2119 | 0.5941 | 4.3988 | 4.4750 | 4.7452 |
| (0.375, 0.5, −0.167) | −0.0075 | 0.3146 | 0.4358 | 4.3366 | 4.5216 | 4.8142 |
| (0.125, 0, 0) | −0.1297 | 0.1680 | 0.5055 | 4.3375 | 4.4436 | 4.6984 |
| (0.25, 0.333, 0.167) | 0.0570 | 0.2399 | 0.4406 | 4.3407 | 4.6391 | 4.7809 |
| (0.25, −0.333, 0.5) | 0.0738 | 0.2610 | 0.4848 | 4.3435 | 4.5622 | 4.8780 |
| (0, 0.167, 0.167) | 0.0021 | 0.2111 | 0.5383 | 4.3447 | 4.4816 | 4.7256 |
| (0.375, −0.167, −0.167) | −0.0343 | 0.2956 | 0.4645 | 4.3450 | 4.6334 | 4.9199 |
| (0.375, −0.167, 0.167) | 0.0189 | 0.2080 | 0.4218 | 4.3463 | 4.6540 | 4.9372 |
| (0.25, 0, 0.167) | −0.0932 | 0.1027 | 0.4528 | 4.3466 | 4.5059 | 4.7719 |
| (0.25, −0.167, −0.333) | 0.0083 | 0.2439 | 0.5553 | 4.3487 | 4.6093 | 4.9359 |
| (0.375, −0.333, −0.333) | −0.0243 | 0.3066 | 0.4564 | 4.3488 | 4.5682 | 4.8525 |
| (0.25, 0.167, 0) | 0.0209 | 0.2515 | 0.4697 | 4.3507 | 4.6655 | 4.7709 |
| (0.125, 0.333, 0.5) | −0.0474 | 0.3430 | 0.4963 | 4.3508 | 4.5361 | 4.8485 |
| (0.125, −0.167, −0.167) | −0.0366 | 0.1999 | 0.5360 | 4.3524 | 4.4873 | 4.7803 |
| (0.25, −0.167, 0.5) | 0.0729 | 0.2329 | 0.5741 | 4.4089 | 4.6567 | 4.9307 |
| (0.125, −0.333, −0.333) | −0.0524 | 0.3351 | 0.4914 | 4.3531 | 4.4997 | 4.8710 |
| (0.25, 0.167, −0.333) | 0.0456 | 0.2383 | 0.5729 | 4.3791 | 4.6433 | 4.9401 |
| (0.125, 0.333, −0.167) | 0.1691 | 0.2587 | 0.5507 | 4.3544 | 4.5712 | 4.7268 |
| (0.125, 0, 0.167) | −0.1324 | 0.1779 | 0.5225 | 4.3566 | 4.4557 | 4.6986 |
| (0.125, 0.5, −0.333) | −0.0267 | 0.3174 | 0.4868 | 4.3575 | 4.4880 | 4.7945 |
| (0, 0.333, −0.333) | 0.1167 | 0.3203 | 0.5685 | 4.4856 | 4.5321 | 4.7162 |
| (0.375, 0.5, 0.5) | 0.0177 | 0.2999 | 0.4353 | 4.3664 | 4.5396 | 4.8110 |
| (0.25, 0, 0) | −0.0784 | 0.1421 | 0.4722 | 4.3669 | 4.5162 | 4.7773 |
| (0.125, 0.5, 0.5) | −0.0494 | 0.3287 | 0.4842 | 4.3680 | 4.4801 | 4.7904 |
| (0.125, 0.167, 0.333) | −0.0394 | 0.2061 | 0.5568 | 4.3736 | 4.5086 | 4.8057 |
| (0.375, 0.167, 0.167) | 0.0265 | 0.2245 | 0.4174 | 4.3706 | 4.6442 | 4.9612 |
| (0.25, 0, −0.167) | −0.0360 | 0.2168 | 0.5551 | 4.4111 | 4.5915 | 4.8247 |
| (0.125, −0.333, 0.5) | 0.0243 | 0.3337 | 0.5195 | 4.3727 | 4.5883 | 4.7976 |
| (0.125, 0.333, −0.333) | 0.0601 | 0.3208 | 0.5277 | 4.3733 | 4.5953 | 4.7939 |
| (0.25, 0.5, 0.333) | 0.1033 | 0.2075 | 0.4559 | 4.3737 | 4.5542 | 4.8136 |
| (0.25, 0.167, −0.167) | 0.0755 | 0.2377 | 0.5533 | 4.4142 | 4.6601 | 4.8784 |
| (0.125, −0.333, 0.333) | 0.1575 | 0.2670 | 0.5480 | 4.3744 | 4.5707 | 4.7571 |
| (0.25, 0.333, −0.167) | 0.1356 | 0.2170 | 0.4883 | 4.3869 | 4.6202 | 4.8470 |
| (0, 0.333, 0.5) | −0.0397 | 0.3648 | 0.5374 | 4.5382 | 4.5655 | 4.8085 |
| (0.25, 0, 0.333) | −0.0538 | 0.1878 | 0.5086 | 4.3941 | 4.5455 | 4.7929 |
| (0.25, −0.167, 0.333) | 0.0531 | 0.2515 | 0.5153 | 4.3969 | 4.6586 | 4.8164 |
| (0.375, 0.167, −0.333) | −0.0089 | 0.2908 | 0.4956 | 4.4010 | 4.6132 | 4.9965 |
| (0.25, −0.333, 0.167) | 0.0662 | 0.2618 | 0.4493 | 4.4018 | 4.6762 | 4.7310 |
| (0.375, 0, 0.167) | −0.0303 | 0.1739 | 0.4333 | 4.4028 | 4.6108 | 4.8193 |
| (0.375, 0, −0.333) | −0.0081 | 0.2965 | 0.5232 | 4.4557 | 4.5816 | 5.1155 |
| (0, 0.5, 0.333) | 0.0175 | 0.2963 | 0.5218 | 4.4275 | 4.5326 | 4.7659 |
| (0, 0.5, 0.5) | −0.0872 | 0.3342 | 0.5181 | 4.5378 | 4.5508 | 4.8007 |
| (0.5, 0.333, 0) | 0.0456 | 0.3126 | 0.4340 | 4.4101 | 4.6460 | 4.8605 |
| (0, 0.333, 0.333) | −0.0524 | 0.3331 | 0.5160 | 4.4639 | 4.5221 | 4.7958 |
| (0.375, −0.167, −0.333) | 0.0019 | 0.2857 | 0.5027 | 4.4177 | 4.6152 | 5.0146 |
| (0.5, 0.333, 0.5) | 0.0470 | 0.3157 | 0.4310 | 4.4181 | 4.6465 | 4.8514 |
| (0.25, 0.5, 0) | 0.1084 | 0.2046 | 0.4581 | 4.4253 | 4.6251 | 4.7693 |
| (0.375, 0, −0.167) | −0.0101 | 0.2946 | 0.4995 | 4.4665 | 4.5586 | 5.0320 |
| (0.5, 0.333, 0.167) | 0.0457 | 0.3469 | 0.4055 | 4.4277 | 4.6742 | 4.8102 |
| (0.25, 0.333, 0) | 0.1011 | 0.2484 | 0.4655 | 4.4292 | 4.6833 | 4.7489 |
| (0.375, 0.167, −0.167) | 0.0425 | 0.2734 | 0.4974 | 4.4420 | 4.6312 | 5.0273 |

BoltzTraP2 returned 0.7789 eV for the valence band's top and 4.1481 eV for the conduction band's bottom. Their difference is a gap of 3.369 eV, against 3.399 eV in the run that relaxed the cell, which had rVV10 and other settings. A semilocal gap is too narrow, and a hybrid functional widens it by mixing in exact exchange. In separate runs in our DFT code, the dielectric-dependent hybrid of r²SCAN made this state's gap 1.409 eV wider than r²SCAN did, so for transport the two sides were moved that much further apart. That matters only for carriers that heat excites across it, and leaves the masses as they are.

A series can swing between its points, so 40 further k-points beside the edges were calculated and kept out of the fit:

| k | V1 calculated | V1 fitted | C1 calculated | C1 fitted |
| --- | --- | --- | --- | --- |
| (0.004, −0.012, 0.326) | 0.7229 | 0.7227 | 4.4937 | 4.4915 |
| (−0.02, −0.009, 0.352) | 0.7427 | 0.7428 | 4.4969 | 4.4975 |
| (−0.012, 0.032, 0.286) | 0.6867 | 0.6876 | 4.4865 | 4.4846 |
| (−0.051, 0.059, 0.371) | 0.7312 | 0.7324 | 4.4941 | 4.4980 |
| (0.004, −0.012, 0.493) | 0.7786 | 0.7787 | 4.5025 | 4.5024 |
| (−0.02, −0.009, −0.481) | 0.7756 | 0.7756 | 4.5021 | 4.5020 |
| (−0.012, 0.032, 0.453) | 0.7701 | 0.7702 | 4.5015 | 4.5019 |
| (−0.051, 0.059, −0.462) | 0.7595 | 0.7594 | 4.5036 | 4.5038 |
| (0.004, 0.155, 0.493) | 0.7085 | 0.7090 | 4.5129 | 4.5128 |
| (−0.02, 0.158, −0.481) | 0.7123 | 0.7122 | 4.5136 | 4.5153 |
| (−0.012, 0.199, 0.453) | 0.6577 | 0.6553 | 4.5150 | 4.5182 |
| (−0.051, 0.226, −0.462) | 0.6486 | 0.6448 | 4.5000 | 4.5064 |
| (0.004, 0.322, −0.007) | 0.5397 | 0.5396 | 4.1844 | 4.1843 |
| (−0.02, 0.325, 0.019) | 0.5280 | 0.5280 | 4.1833 | 4.1832 |
| (−0.012, 0.365, −0.047) | 0.5600 | 0.5600 | 4.1807 | 4.1807 |
| (−0.051, 0.392, 0.038) | 0.5358 | 0.5360 | 4.1843 | 4.1847 |
| (0.004, 0.488, −0.007) | 0.5687 | 0.5687 | 4.1487 | 4.1487 |
| (−0.02, 0.491, 0.019) | 0.5663 | 0.5663 | 4.1532 | 4.1531 |
| (−0.012, −0.468, −0.047) | 0.5624 | 0.5624 | 4.1540 | 4.1539 |
| (−0.051, −0.441, 0.038) | 0.5632 | 0.5632 | 4.1859 | 4.1860 |
| (0.004, 0.488, 0.159) | 0.5432 | 0.5432 | 4.2232 | 4.2228 |
| (−0.02, 0.491, 0.185) | 0.5359 | 0.5360 | 4.2618 | 4.2623 |
| (−0.012, −0.468, 0.12) | 0.5586 | 0.5586 | 4.2028 | 4.2034 |
| (−0.051, −0.441, 0.205) | 0.5390 | 0.5400 | 4.3099 | 4.3150 |
| (0.129, −0.012, 0.493) | 0.7205 | 0.7204 | 4.4835 | 4.4837 |
| (0.105, −0.009, −0.481) | 0.7430 | 0.7428 | 4.4943 | 4.4937 |
| (0.113, 0.032, 0.453) | 0.7116 | 0.7125 | 4.4811 | 4.4818 |
| (0.074, 0.059, −0.462) | 0.7519 | 0.7522 | 4.4994 | 4.4986 |
| (0.129, −0.012, −0.341) | 0.7097 | 0.7098 | 4.4793 | 4.4790 |
| (0.105, −0.009, −0.315) | 0.7096 | 0.7099 | 4.4851 | 4.4862 |
| (0.113, 0.032, −0.38) | 0.7330 | 0.7330 | 4.4918 | 4.4903 |
| (0.074, 0.059, −0.295) | 0.7155 | 0.7154 | 4.4941 | 4.4918 |
| (0.254, 0.322, 0.493) | 0.4433 | 0.4434 | 4.2277 | 4.2271 |
| (0.23, 0.325, −0.481) | 0.4537 | 0.4535 | 4.2430 | 4.2416 |
| (0.238, 0.365, 0.453) | 0.4388 | 0.4383 | 4.2366 | 4.2386 |
| (0.199, 0.392, −0.462) | 0.4479 | 0.4505 | 4.2672 | 4.2662 |
| (0.254, −0.345, −0.174) | 0.4383 | 0.4380 | 4.2271 | 4.2276 |
| (0.23, −0.342, −0.148) | 0.4441 | 0.4435 | 4.2408 | 4.2409 |
| (0.238, −0.302, −0.214) | 0.4496 | 0.4506 | 4.2308 | 4.2301 |
| (0.199, −0.274, −0.129) | 0.4571 | 0.4582 | 4.2480 | 4.2503 |

Over all the bands, weighted by how near each level is to its edge, the root mean square miss is 1.1 meV. The series doesn't overshoot the calculated edges.

### Valleys and band edges

A valley is a minimum of a band's distance from the gap. Minima with a barrier of under 15 meV between them count as one valley, which is placed at a point of symmetry if it holds one, and its depth is that of its lowest point. These lie within 0.3 eV of their edge. Copies are those that symmetry makes, less any that are joined in that way, and more copies or bands hold more carriers at the same energy.

| Carriers | k | Depth (eV) | Copies | Bands |
| --- | --- | --- | --- | --- |
| holes | (0, 0, 0.5) | 0.000 | 1 | 1 |
| electrons | (0, 0.5, 0) | 0.000 | 1 | 1 |
| electrons | (−0.292, 0.292, 0.125) | 0.063 | 2 | 1 |
| electrons | (−0.292, −0.292, −0.417) | 0.066 | 2 | 1 |
| electrons | (0.25, 0.5, −0.375) | 0.238 | 2 | 1 |
| electrons | (0.125, 0, 0.062) | 0.289 | 2 | 1 |

The highest valence band is 0.41 eV wide among the calculated points, and the lowest conduction band 0.45 eV.

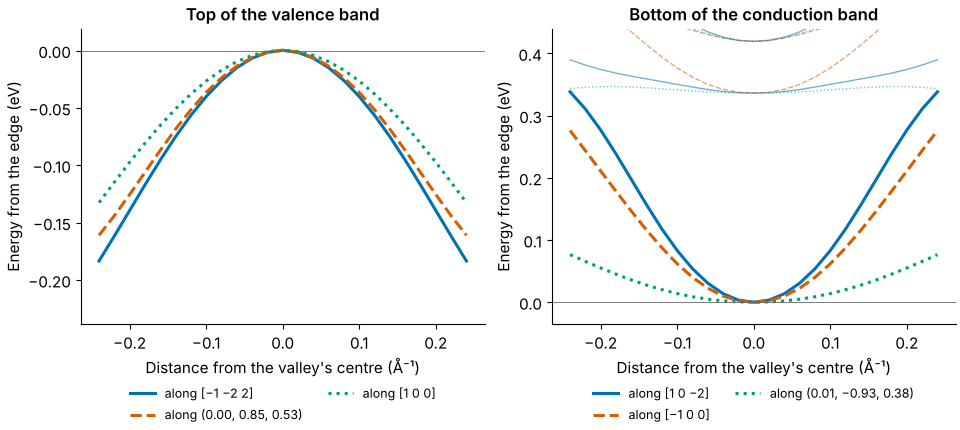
The interpolated bands of CsAl3HgH12 (F2) near each edge, in r²SCAN, along the three principal axes of that side's conductivity. Thick lines are the band at the edge, and thin ones any of the next three that come into view. The two panels have their own scales.

The band at the holes' edge, in eV from that edge, through k = (0, 0, 0.5):

| Distance (Å⁻¹) | Along [−1 −2 2] | Along (0.00, 0.85, 0.53) | Along [1 0 0] |
| --- | --- | --- | --- |
| −0.24 | −0.1834 | −0.1610 | −0.1325 |
| −0.22 | −0.1617 | −0.1440 | −0.1148 |
| −0.20 | −0.1394 | −0.1255 | −0.0974 |
| −0.18 | −0.1171 | −0.1062 | −0.0808 |
| −0.16 | −0.0955 | −0.0870 | −0.0652 |
| −0.14 | −0.0751 | −0.0685 | −0.0509 |
| −0.12 | −0.0565 | −0.0516 | −0.0379 |
| −0.10 | −0.0401 | −0.0365 | −0.0266 |
| −0.08 | −0.0262 | −0.0238 | −0.0171 |
| −0.06 | −0.0150 | −0.0136 | −0.0097 |
| −0.04 | −0.0067 | −0.0061 | −0.0042 |
| −0.02 | −0.0016 | −0.0014 | −0.0009 |
| 0.00 | 0.0002 | 0.0002 | 0.0002 |
| 0.02 | −0.0016 | −0.0014 | −0.0009 |
| 0.04 | −0.0067 | −0.0061 | −0.0042 |
| 0.06 | −0.0150 | −0.0136 | −0.0097 |
| 0.08 | −0.0262 | −0.0238 | −0.0171 |
| 0.10 | −0.0401 | −0.0365 | −0.0266 |
| 0.12 | −0.0565 | −0.0516 | −0.0379 |
| 0.14 | −0.0751 | −0.0685 | −0.0509 |
| 0.16 | −0.0955 | −0.0870 | −0.0652 |
| 0.18 | −0.1171 | −0.1062 | −0.0808 |
| 0.20 | −0.1394 | −0.1255 | −0.0974 |
| 0.22 | −0.1617 | −0.1440 | −0.1148 |
| 0.24 | −0.1834 | −0.1610 | −0.1325 |

Its rise is its mean move away from the gap at ±0.04 Å⁻¹, and a parabola has m/mₑ = 3.81 eV Å² × k² over that rise. These masses are the fitted series' at this one point, and the next section's average over all the warm carriers.

| Along | Rise (meV) | Mass (mₑ) |
| --- | --- | --- |
| [−1 −2 2] | 6.90 | 0.88 |
| (0.00, 0.85, 0.53) | 6.30 | 0.97 |
| [1 0 0] | 4.40 | 1.4 |

The band at the electrons' edge, in eV from that edge, through k = (0, 0.5, 0):

| Distance (Å⁻¹) | Along [1 0 −2] | Along [−1 0 0] | Along (0.01, −0.93, 0.38) |
| --- | --- | --- | --- |
| −0.24 | 0.3383 | 0.2761 | 0.0765 |
| −0.22 | 0.3106 | 0.2437 | 0.0656 |
| −0.20 | 0.2768 | 0.2109 | 0.0550 |
| −0.18 | 0.2384 | 0.1784 | 0.0451 |
| −0.16 | 0.1975 | 0.1465 | 0.0358 |
| −0.14 | 0.1565 | 0.1159 | 0.0275 |
| −0.12 | 0.1177 | 0.0875 | 0.0202 |
| −0.10 | 0.0831 | 0.0618 | 0.0139 |
| −0.08 | 0.0538 | 0.0400 | 0.0088 |
| −0.06 | 0.0306 | 0.0225 | 0.0048 |
| −0.04 | 0.0137 | 0.0099 | 0.0021 |
| −0.02 | 0.0034 | 0.0024 | 0.0005 |
| 0.00 | 0.0000 | 0.0000 | 0.0000 |
| 0.02 | 0.0034 | 0.0024 | 0.0005 |
| 0.04 | 0.0137 | 0.0099 | 0.0021 |
| 0.06 | 0.0306 | 0.0225 | 0.0048 |
| 0.08 | 0.0538 | 0.0400 | 0.0088 |
| 0.10 | 0.0831 | 0.0618 | 0.0139 |
| 0.12 | 0.1177 | 0.0875 | 0.0202 |
| 0.14 | 0.1565 | 0.1159 | 0.0275 |
| 0.16 | 0.1975 | 0.1465 | 0.0358 |
| 0.18 | 0.2384 | 0.1784 | 0.0451 |
| 0.20 | 0.2768 | 0.2109 | 0.0550 |
| 0.22 | 0.3106 | 0.2437 | 0.0656 |
| 0.24 | 0.3383 | 0.2761 | 0.0765 |

Its rises and masses are found in the same way.

| Along | Rise (meV) | Mass (mₑ) |
| --- | --- | --- |
| [1 0 −2] | 13.70 | 0.44 |
| [−1 0 0] | 9.90 | 0.62 |
| (0.01, −0.93, 0.38) | 2.10 | 2.9 |

### Effective masses

The mass that counts for conduction averages over every valley and band that the carriers occupy. With one time τ between collisions, σ = ne²τ/m, so the calculated σ/τ and n give the tensor 1/m without any knowledge of τ.

For holes at 300 K, BoltzTraP2 returned these densities and conductivities, with σ/τ in 10¹⁶ S/(m s):

| Fermi level into the band (eV) | Holes per cm³ | xx | xy | xz | yy | yz | zz |
| --- | --- | --- | --- | --- | --- | --- | --- |
| −0.200 | 1.33×10¹⁶ | 0.0234 | 0.0001 | 0.0000 | 0.0349 | −0.0019 | 0.0368 |
| −0.180 | 2.87×10¹⁶ | 0.0508 | 0.0001 | 0.0000 | 0.0756 | −0.0041 | 0.0797 |
| −0.160 | 6.23×10¹⁶ | 0.1101 | 0.0003 | 0.0000 | 0.1639 | −0.0089 | 0.1726 |
| −0.140 | 1.35×10¹⁷ | 0.2384 | 0.0006 | −0.0001 | 0.3549 | −0.0193 | 0.3738 |
| −0.120 | 2.92×10¹⁷ | 0.5159 | 0.0014 | −0.0002 | 0.7678 | −0.0419 | 0.8087 |
| −0.100 | 6.30×10¹⁷ | 1.1137 | 0.0030 | −0.0005 | 1.6577 | −0.0904 | 1.7461 |
| −0.080 | 1.36×10¹⁸ | 2.3933 | 0.0065 | −0.0012 | 3.5626 | −0.1946 | 3.7527 |
| −0.060 | 2.89×10¹⁸ | 5.0935 | 0.0140 | −0.0027 | 7.5836 | −0.4151 | 7.9898 |
| −0.040 | 6.05×10¹⁸ | 10.6337 | 0.0297 | −0.0066 | 15.8384 | −0.8710 | 16.6929 |
| −0.020 | 1.22×10¹⁹ | 21.4250 | 0.0617 | −0.0170 | 31.9355 | −1.7729 | 33.6819 |
| 0.000 | 2.35×10¹⁹ | 40.7510 | 0.1224 | −0.0441 | 60.8244 | −3.4381 | 64.2266 |
| +0.020 | 4.20×10¹⁹ | 71.6888 | 0.2264 | −0.1076 | 107.2160 | −6.2522 | 113.4270 |
| +0.040 | 6.94×10¹⁹ | 115.6110 | 0.3818 | −0.2331 | 173.2800 | −10.5992 | 183.8620 |

Between those rows, the 1.0×10¹⁷ holes per cm³ of a net doping of 10¹⁷ have this σ/τ, in the same unit:

```
    0.1768     0.0005    -0.0001
    0.0005     0.2631    -0.0143
   -0.0001    -0.0143     0.2771
```

Dividing by ne²/mₑ = 0.2818, also in that unit, gives 1/m in 1/mₑ:

```
    0.627     0.002     0.000
    0.002     0.934    -0.051
    0.000    -0.051     0.983
```

Its principal masses are 0.98 along [−1 −2 2], 1.1 along (0.00, 0.85, 0.53) and 1.6 along [1 0 0]. The conductivity mass of grains side by side is their harmonic mean, 1.18 mₑ. The Fermi level lies 0.148 eV from the edge, inside the gap, where one parabolic band of free electrons would hold 8.26×10¹⁶ per cm³. The density-of-states mass is therefore (1.00×10¹⁷/8.26×10¹⁶)^(2/3) = 1.14 mₑ.

With four different tenths of the k-points left out of the fit, though never the two at the edges, the conductivity mass is 1.175, 1.178, 1.179 and 1.176. Its largest change, 0.0035 mₑ, is taken as the error from the sampling.

For electrons at 300 K, BoltzTraP2 returned these densities and conductivities, with σ/τ in 10¹⁶ S/(m s):

| Fermi level into the band (eV) | Electrons per cm³ | xx | xy | xz | yy | yz | zz |
| --- | --- | --- | --- | --- | --- | --- | --- |
| −0.210 | 1.02×10¹⁶ | 0.0328 | 0.0004 | 0.0004 | 0.0203 | 0.0107 | 0.0420 |
| −0.190 | 2.21×10¹⁶ | 0.0711 | 0.0008 | 0.0008 | 0.0440 | 0.0232 | 0.0910 |
| −0.170 | 4.79×10¹⁶ | 0.1542 | 0.0017 | 0.0016 | 0.0953 | 0.0504 | 0.1972 |
| −0.150 | 1.04×10¹⁷ | 0.3340 | 0.0037 | 0.0036 | 0.2066 | 0.1091 | 0.4272 |
| −0.130 | 2.25×10¹⁷ | 0.7233 | 0.0080 | 0.0077 | 0.4474 | 0.2361 | 0.9250 |
| −0.110 | 4.86×10¹⁷ | 1.5640 | 0.0173 | 0.0167 | 0.9677 | 0.5100 | 2.0005 |
| −0.090 | 1.05×10¹⁸ | 3.3727 | 0.0373 | 0.0361 | 2.0885 | 1.0967 | 4.3155 |
| −0.070 | 2.26×10¹⁸ | 7.2309 | 0.0798 | 0.0774 | 4.4852 | 2.3376 | 9.2587 |
| −0.050 | 4.81×10¹⁸ | 15.3193 | 0.1683 | 0.1643 | 9.5366 | 4.8919 | 19.6448 |
| −0.030 | 1.01×10¹⁹ | 31.7259 | 0.3458 | 0.3420 | 19.8939 | 9.8756 | 40.8027 |
| −0.010 | 2.04×10¹⁹ | 63.1943 | 0.6778 | 0.6890 | 40.1769 | 18.6935 | 81.6999 |
| +0.010 | 3.98×10¹⁹ | 118.9980 | 1.2385 | 1.3275 | 77.4687 | 31.9631 | 155.1020 |
| +0.030 | 7.37×10¹⁹ | 209.8470 | 2.0708 | 2.4327 | 141.5080 | 47.4450 | 276.4440 |

Between those rows, the 1.0×10¹⁷ electrons per cm³ of a net doping of 10¹⁷ have this σ/τ, in the same unit:

```
    0.3218     0.0036     0.0034
    0.0036     0.1990     0.1051
    0.0034     0.1051     0.4115
```

Dividing by ne²/mₑ = 0.2818, also in that unit, gives 1/m in 1/mₑ:

```
    1.142     0.013     0.012
    0.013     0.706     0.373
    0.012     0.373     1.460
```

Its principal masses are 0.62 along [−1 0 2], 0.88 along [1 0 0] and 1.8 along (−0.01, 0.92, −0.38). The conductivity mass of grains side by side is their harmonic mean, 0.907 mₑ. The Fermi level lies 0.151 eV from the edge, inside the gap, where one parabolic band of free electrons would hold 7.29×10¹⁶ per cm³. The density-of-states mass is therefore (1.00×10¹⁷/7.29×10¹⁶)^(2/3) = 1.23 mₑ.

With four different tenths of the k-points left out of the fit, though never the two at the edges, the conductivity mass is 0.9018, 0.9042, 0.9082 and 0.9053. Its largest change, 0.0051 mₑ, is taken as the error from the sampling. BoltzTraP2's four fits and sums, for both carriers, took 22 s on 4 CPUs (Intel Xeon @ 2.80GHz).

Hotter carriers reach further from the edge, where a band is no longer a parabola and other valleys begin:

| Carriers | T (K) | Lightest | Middle | Heaviest | Conductivity mass | Density-of-states mass |
| --- | --- | --- | --- | --- | --- | --- |
| holes | 300 | 0.985 | 1.11 | 1.59 | 1.18 | 1.14 |
| holes | 600 | 1.30 | 1.56 | 2.11 | 1.60 | 1.30 |
| holes | 900 | 2.01 | 2.55 | 3.14 | 2.48 | 1.57 |
| electrons | 300 | 0.620 | 0.876 | 1.81 | 0.907 | 1.23 |
| electrons | 600 | 1.02 | 1.33 | 1.98 | 1.34 | 1.88 |
| electrons | 900 | 1.42 | 1.77 | 2.68 | 1.83 | 2.28 |

### The undoped crystal

A band holds carriers as N = 2(m kT/2πħ²)^(3/2) levels at its edge would, with m the density-of-states mass above. Heat then excites nᵢ = √(N_c N_v) exp(−E_g/2kT) of each kind. The gap is 3.369 + 1.409 = 4.778 eV, with the correction from the dielectric-dependent hybrid of r²SCAN, and is kept at its value for atoms at rest. Hybrids differ in how much exact exchange they mix in, and so in the gap. In the calculation of this polymorph's optics, HSE06 widens it by 3.734 − 3.369 = 0.365 eV. That would multiply nᵢ at 300 K by exp((1.409 − 0.365) eV/2kT), which is about 5.9×10⁸, and shows how uncertain nᵢ is.

| T (K) | N_c (per cm³) | N_v (per cm³) | E_g/2kT | nᵢ (per cm³) | Fermi level above the valence top (eV) |
| --- | --- | --- | --- | --- | --- |
| 300 | 3.44×10¹⁹ | 3.04×10¹⁹ | 92.41 | 2.37×10⁻²¹ | 2.387 |
| 600 | 1.83×10²⁰ | 1.06×10²⁰ | 46.21 | 1.19 | 2.375 |
| 900 | 4.48×10²⁰ | 2.56×10²⁰ | 30.80 | 1.42×10⁷ | 2.367 |

### The Hall effect

With one kind of carrier alone, a Hall measurement gives n/r in place of the carriers' density n. With one time between collisions, the factor r is 1 for a single parabolic band, and departs from it where bands are warped or where light and heavy carriers conduct together. The sums were taken on a mesh of 99×75×55. For each carrier, S is the sum of v²(−∂f/∂E) along an axis, in 1/mₑ, and A is that of the slopes times the band's curvature in the plane of two axes, in 1/mₑ². For a field along axis 3, r₃ = A₁₂/(S₁S₂), and likewise for the others. None is given where the carriers would have to move along an axis with a mass over 3, since they would hop. A time that changes with energy would raise r. The fit and these sums took 8 s on 16 CPUs (AMD EPYC).

For holes, axes 1, 2 and 3 lie along [−1 −2 2], (0.00, 0.85, 0.53) and [1 0 0].

| T (K) | Per cm³ | S₁ | S₂ | S₃ | A₂₃ | A₁₃ | A₁₂ | r₁ | r₂ | r₃ |
| --- | --- | --- | --- | --- | --- | --- | --- | --- | --- | --- |
| 300 | 10¹⁷ | 1.015 | 0.9022 | 0.6274 | 0.5733 | 0.6409 | 0.9093 | 1.01 | 1.01 | 0.99 |
| 300 | 10¹⁹ | 1.009 | 0.8952 | 0.6221 | 0.5645 | 0.6319 | 0.8963 | 1.01 | 1.01 | 0.99 |
| 300 | 10²⁰ | 0.9552 | 0.8301 | 0.5762 | 0.4891 | 0.5556 | 0.7825 | 1.02 | 1.01 | 0.99 |
| 600 | 10¹⁷ | 0.7669 | 0.6406 | 0.4730 | 0.3561 | 0.4145 | 0.5694 | 1.17 | 1.14 | 1.16 |
| 600 | 10¹⁹ | 0.7602 | 0.6336 | 0.4689 | 0.3502 | 0.4085 | 0.5603 | 1.18 | 1.15 | 1.16 |
| 600 | 10²⁰ | 0.7018 | 0.5727 | 0.4337 | 0.3017 | 0.3577 | 0.4839 | 1.21 | 1.18 | 1.20 |
| 900 | 10¹⁷ | 0.4965 | 0.3944 | 0.3181 | 0.1927 | 0.2334 | 0.3138 | 1.54 | 1.48 | 1.60 |
| 900 | 10¹⁹ | 0.4927 | 0.3908 | 0.3159 | 0.1902 | 0.2306 | 0.3099 | 1.54 | 1.48 | 1.61 |
| 900 | 10²⁰ | 0.4600 | 0.3603 | 0.2972 | 0.1692 | 0.2077 | 0.2770 | 1.58 | 1.52 | 1.67 |

For electrons, axes 1, 2 and 3 lie along [1 0 −2], [−1 0 0] and (0.01, −0.92, 0.38).

| T (K) | Per cm³ | S₁ | S₂ | S₃ | A₂₃ | A₁₃ | A₁₂ | r₁ | r₂ | r₃ |
| --- | --- | --- | --- | --- | --- | --- | --- | --- | --- | --- |
| 300 | 10¹⁷ | 1.614 | 1.141 | 0.5526 | 0.5648 | 0.6003 | 1.880 | 0.90 | 0.67 | 1.02 |
| 300 | 10¹⁹ | 1.578 | 1.119 | 0.5632 | 0.5646 | 0.5896 | 1.794 | 0.90 | 0.66 | 1.02 |
| 300 | 10²⁰ | 1.344 | 0.9784 | 0.6291 | 0.5611 | 0.5166 | 1.260 | 0.91 | 0.62 | 0.96 |
| 600 | 10¹⁷ | 0.9498 | 0.7525 | 0.5401 | 0.3895 | 0.3140 | 0.6221 | 0.96 | 0.63 | 0.87 |
| 600 | 10¹⁹ | 0.9431 | 0.7486 | 0.5400 | 0.3878 | 0.3112 | 0.6095 | 0.96 | 0.63 | 0.86 |
| 600 | 10²⁰ | 0.8899 | 0.7176 | 0.5369 | 0.3720 | 0.2874 | 0.5116 | 0.97 | 0.62 | 0.80 |
| 900 | 10¹⁷ | 0.6522 | 0.5635 | 0.4271 | 0.2538 | 0.1785 | 0.2639 | 1.05 | 0.68 | 0.72 |
| 900 | 10¹⁹ | 0.6497 | 0.5620 | 0.4264 | 0.2528 | 0.1774 | 0.2604 | 1.06 | 0.68 | 0.71 |
| 900 | 10²⁰ | 0.6282 | 0.5488 | 0.4198 | 0.2436 | 0.1674 | 0.2309 | 1.06 | 0.67 | 0.67 |

### Limits

A mass's error bar is its largest change when a tenth of the k-points is left out of the fit. That covers the sampling alone, and not the functional or the model. Spin–orbit coupling is left out of F2-1, though heavy elements make up much of a band edge in the run that relaxed the cell, so that side's mass is uncertain. No Boltzmann mobility is given. It would need the static permittivity and the elastic constants of this cell from DFT. Whether the crystal can be doped is a question for its defects.
